# Simulated properties of LuGa2W3, polymorph S4

LuGa2W3 is treated as an alloy, with no charges. A structure search gave the polymorphs and their orderings their names. “The learned potential” is the interatomic potential of that search. PET-MAD and PET-OMat are open learned potentials, and are named wherever they're used. These logs supplement a report on the compound, whose other calculations supply the inputs that aren't derived here.

S4, an ordered state, as relaxed in r²SCAN+rVV10 with no U, in fractional coordinates:
C2/m; a 17.591, b 6.566, c 15.651, α 90.0, β 114.9, γ 90.0
Lu 4i 0.742 0.000 0.148
Lu 4i 0.007 0.500 0.851
Lu 4i 0.743 0.500 0.149
Lu 4i 0.007 0.000 0.857
Ga 8j 0.892 0.749 0.212
Ga 8j 0.422 0.779 0.961
Ga 8j 0.358 0.748 0.788
Ga 8j 0.174 0.793 0.962
W 4i 0.125 0.000 0.500
W 8j 0.815 0.750 0.340
W 4i 0.306 0.000 0.650
W 4f 0.250 0.750 0.500
W 4i 0.943 0.000 0.349
W 8j 0.935 0.249 0.660
W 4h 0.000 0.750 0.500
W 4i 0.125 0.500 0.500
W 4i 0.306 0.500 0.650
W 4i 0.944 0.500 0.349
Lu has 14 or 15 neighbours at 2.87–3.65 Å (uncounted ones from 3.26); Ga has 9 or 10 neighbours at 2.47–3.32 Å (uncounted ones from 2.90); W has 10 to 14 neighbours at 2.54–3.29 Å (uncounted ones from 3.28).

A calculation below may use another cell or other axes, or relax the structure again.

## Charges and bonding of LuGa2W3 in polymorph S4

It is one ordered structure, in space group C2/m.

Bader's analysis divides space at the surfaces across which the electron density has no gradient, so that each nucleus has a basin. The basins were found in the density of all electrons, rebuilt from the projector-augmented waves, with the weights of Yu and Trinkle in critic2. The smooth valence density was then added up in them, since a grid can't resolve the cusps at the nuclei.

The cell has 48 atoms, and these vectors in Å, which fix the axes x, y and z and all fractional coordinates: a₁ = (0.0000, -6.5656, 0.0000); a₂ = (-8.7957, 3.2828, 0.0000); a₃ = (-2.2072, 3.2828, -14.1962). The density is that of r²SCAN+rVV10 in VASP at 600 eV, on a 6×4×3 mesh of k-points, and is tabulated on a grid of 120×160×250 points.

```
       N       E                     dE             d eps       ncg     rms          rms(c)
DAV:   1    -0.182672002790E+04   -0.18267E+04   -0.16429E+02 48680   0.586E+01    0.465E+01
DAV:   2    -0.193812237881E+04   -0.11140E+03   -0.10511E+03 47424   0.134E+02    0.116E+02
DAV:   3    -0.174812926375E+04    0.18999E+03   -0.50434E+02 44792   0.400E+01    0.686E+01
DAV:   4    -0.176447285680E+04   -0.16344E+02   -0.11329E+02 45264   0.149E+01    0.161E+02
DAV:   5    -0.176119429698E+04    0.32786E+01   -0.13530E+01 51200   0.102E+01    0.175E+02
DAV:   6    -0.176209561087E+04   -0.90131E+00   -0.50317E+00 49768   0.727E+00    0.104E+02
DAV:   7    -0.176218259094E+04   -0.86980E-01   -0.52409E+00 47776   0.791E+00    0.984E+01
DAV:   8    -0.176197191249E+04    0.21068E+00   -0.31651E+00 44152   0.524E+00    0.189E+02
DAV:   9    -0.176154463376E+04    0.42728E+00   -0.86914E-01 47344   0.310E+00    0.147E+02
DAV:  10    -0.176150792666E+04    0.36707E-01   -0.16908E-01 47792   0.119E+00    0.137E+02
DAV:  11    -0.176147944894E+04    0.28478E-01   -0.44796E-02 46440   0.706E-01    0.131E+02
DAV:  12    -0.176130024841E+04    0.17920E+00   -0.71117E-02 48032   0.113E+00    0.111E+02
DAV:  13    -0.176103631824E+04    0.26393E+00   -0.31607E-01 47608   0.259E+00    0.645E+01
DAV:  14    -0.176090102695E+04    0.13529E+00   -0.83031E-01 48488   0.452E+00    0.561E+00
DAV:  15    -0.176093305533E+04   -0.32028E-01   -0.20645E-01 41496   0.157E+00    0.614E+00
DAV:  16    -0.176093523880E+04   -0.21835E-02   -0.27535E-02 53048   0.384E-01    0.612E+00
DAV:  17    -0.176093673001E+04   -0.14912E-02   -0.58193E-03 47016   0.466E-01    0.461E+00
DAV:  18    -0.176093800850E+04   -0.12785E-02   -0.38853E-03 48968   0.230E-01    0.482E+00
DAV:  19    -0.176093862774E+04   -0.61924E-03   -0.87974E-04 43536   0.250E-01    0.489E+00
DAV:  20    -0.176093879587E+04   -0.16814E-03   -0.37832E-03 42864   0.454E-01    0.546E+00
DAV:  21    -0.176093578049E+04    0.30154E-02   -0.42364E-03 42960   0.462E-01    0.573E+00
DAV:  22    -0.176093259072E+04    0.31898E-02   -0.21765E-03 47336   0.550E-01    0.517E+00
DAV:  23    -0.176092844612E+04    0.41446E-02   -0.38173E-03 43216   0.646E-01    0.271E+00
DAV:  24    -0.176092815576E+04    0.29036E-03   -0.48833E-03 45392   0.182E-01    0.244E+00
DAV:  25    -0.176092842169E+04   -0.26593E-03   -0.62928E-04 38976   0.913E-02    0.260E+00
DAV:  26    -0.176092807782E+04    0.34387E-03   -0.14608E-04 36752   0.129E-01    0.214E+00
DAV:  27    -0.176092653911E+04    0.15387E-02   -0.14524E-03 42192   0.485E-01    0.576E-01
DAV:  28    -0.176092641996E+04    0.11914E-03   -0.14307E-03 45264   0.967E-02    0.291E-01
DAV:  29    -0.176092642878E+04   -0.88135E-05   -0.39903E-04 34200   0.828E-02    0.374E-01
DAV:  30    -0.176092641962E+04    0.91537E-05   -0.18699E-05 22536   0.506E-02
   1 F= -.17609264E+04 E0= -.17608981E+04  d E =-.566996E-01
```

This is critic2's table, with the atoms in order of atomic number. Volumes are in bohr³, each of 0.14818 Å³. The last column has the valence electrons in each basin, and the columns cp, ncp and mult, which label the sites, aren't used. Nor are Pop and Lap, the sums of the whole density and its Laplacian, which the cusps spoil.

```
* Integrated atomic properties
# Integrable properties 1 to 4
# Id   cp   ncp   Name  Z   mult     Volume            Pop             Lap          electrons
  1    1    1      Ga   31  --   1.18854218E+02  3.19380748E+01  4.64697582E+01  1.37820619E+01
  2    2    2      Ga   31  --   1.34749960E+02  3.24110435E+01  2.58615944E+00  1.35902143E+01
  3    3    3      Ga   31  --   1.17039666E+02  3.11185867E+01  5.70938149E+01  1.37843294E+01
  4    4    2      Ga   31  --   1.34973233E+02  3.23750570E+01  5.03565654E+00  1.35932231E+01
  5    5    3      Ga   31  --   1.17240295E+02  3.10441784E+01  6.59776767E+01  1.37873121E+01
  6    6    4      Ga   31  --   1.32080829E+02  3.05877249E+01  4.23846187E+00  1.35355734E+01
  7    7    1      Ga   31  --   1.18487765E+02  3.10435969E+01  5.88071871E+01  1.37767861E+01
  8    8    4      Ga   31  --   1.32080829E+02  3.05877249E+01  4.23845656E+00  1.35355734E+01
  9    9    1      Ga   31  --   1.18487765E+02  3.10435969E+01  5.88071933E+01  1.37767861E+01
  10   10   2      Ga   31  --   1.34973233E+02  3.23750570E+01  5.03566573E+00  1.35932231E+01
  11   11   3      Ga   31  --   1.17240295E+02  3.10441784E+01  6.59776733E+01  1.37873121E+01
  12   12   2      Ga   31  --   1.34749960E+02  3.24110435E+01  2.58617187E+00  1.35902143E+01
  13   13   3      Ga   31  --   1.17039666E+02  3.11185867E+01  5.70938125E+01  1.37843294E+01
  14   14   4      Ga   31  --   1.31747759E+02  3.04656004E+01 -8.98723372E+00  1.35315746E+01
  15   15   1      Ga   31  --   1.18854218E+02  3.19380748E+01  4.64697592E+01  1.37820619E+01
  16   16   4      Ga   31  --   1.31747759E+02  3.04656004E+01 -8.98723699E+00  1.35315746E+01
  17   17   5      Lu   71  --   1.00120928E+02  8.10079947E+01 -1.97912040E-01  2.35480189E+01
  18   18   6      Lu   71  --   1.00534502E+02  7.55682108E+01  1.62565159E+00  2.35498921E+01
  19   19   6      Lu   71  --   1.00534502E+02  7.55682108E+01  1.62564408E+00  2.35498921E+01
  20   20   5      Lu   71  --   1.00120928E+02  8.10079947E+01 -1.97914677E-01  2.35480189E+01
  21   21   7      Lu   71  --   1.01390453E+02  7.48603606E+01  7.34213592E-01  2.35495042E+01
  22   22   8      Lu   71  --   1.02343078E+02  6.98831889E+01  1.25919888E+01  2.35422095E+01
  23   23   8      Lu   71  --   1.02343078E+02  6.98831889E+01  1.25919875E+01  2.35422095E+01
  24   24   7      Lu   71  --   1.01390453E+02  7.48603606E+01  7.34215224E-01  2.35495042E+01
  25   25   9      W    74  --   1.06730569E+02  2.37610491E+02 -7.09410341E+02  1.38887642E+01
  26   26   10     W    74  --   1.20481994E+02  7.25119556E+01 -2.10054783E+01  1.41008435E+01
  27   27   11     W    74  --   1.12651734E+02  7.21671165E+01 -1.00714910E+02  1.40832504E+01
  28   28   12     W    74  --   1.05592441E+02  1.64625978E+03  1.08745711E+03  1.39729581E+01
  29   29   13     W    74  --   1.12938991E+02  7.33755006E+01 -9.83514991E+01  1.40830812E+01
  30   30   14     W    74  --   1.20494420E+02  7.25576805E+01 -2.75472740E+00  1.40888166E+01
  31   31   9      W    74  --   1.06730569E+02  2.37610491E+02 -7.09410340E+02  1.38887642E+01
  32   32   14     W    74  --   1.20560860E+02  7.20591339E+01 -1.16732963E+01  1.40903011E+01
  33   33   13     W    74  --   1.12938991E+02  7.33755006E+01 -9.83515086E+01  1.40830812E+01
  34   34   15     W    74  --   1.05709717E+02  1.43054981E+03  8.95961727E+02  1.39730102E+01
  35   35   11     W    74  --   1.12651734E+02  7.21671165E+01 -1.00714913E+02  1.40832504E+01
  36   36   10     W    74  --   1.20498265E+02  7.24191666E+01 -2.42228792E+01  1.41012162E+01
  37   37   16     W    74  --   1.06967991E+02  3.61091980E+02 -1.01694943E+03  1.38989421E+01
  38   38   10     W    74  --   1.20498265E+02  7.24191666E+01 -2.42228791E+01  1.41012162E+01
  39   39   17     W    74  --   1.11900339E+02  7.17482185E+01 -1.33811820E+02  1.40761347E+01
  40   40   12     W    74  --   1.05584546E+02  1.64625946E+03  1.07276446E+03  1.39726358E+01
  41   41   18     W    74  --   1.12112109E+02  7.26272941E+01 -1.03153555E+02  1.40721425E+01
  42   42   14     W    74  --   1.20560860E+02  7.20591339E+01 -1.16732963E+01  1.40903011E+01
  43   43   16     W    74  --   1.06967991E+02  3.61091980E+02 -1.01694943E+03  1.38989421E+01
  44   44   14     W    74  --   1.20494420E+02  7.25576805E+01 -2.75472726E+00  1.40888166E+01
  45   45   18     W    74  --   1.12112109E+02  7.26272941E+01 -1.03153560E+02  1.40721425E+01
  46   46   15     W    74  --   1.05709717E+02  1.43054981E+03  8.95961729E+02  1.39730102E+01
  47   47   17     W    74  --   1.11900339E+02  7.17482185E+01 -1.33811812E+02  1.40761347E+01
  48   48   10     W    74  --   1.20481994E+02  7.25119556E+01 -2.10054785E+01  1.41008435E+01
------------------------------------------------------------------------------------------------
  Sum                            5.53239634E+03  9.61456316E+03  2.11343831E-10  7.43999998E+02
```

critic2 took 28.4 s, reading the grids included, with 16 threads (AMD EPYC).

The basins hold 744.000 of the cell's 744 valence electrons, and fill 819.82 of its 819.82 Å³. An atom's charge is the valence count that the calculation gives it, less the electrons N in its basin. Its radius is that of a sphere of the basin's volume.

| Site | Atoms | Fractional position | Valence | N | Charge (e) | Volume (Å³) | Radius (Å) |
| --- | --- | --- | --- | --- | --- | --- | --- |
| Lu1 | 2 | 0.258 0.663 0.852 | 25 | 23.548 | +1.452 | 14.84 | 1.52 |
| Lu2 | 2 | 0.493 0.837 0.149 | 25 | 23.550 | +1.450 | 14.90 | 1.53 |
| Lu3 | 2 | 0.757 0.663 0.851 | 25 | 23.549 | +1.451 | 15.02 | 1.53 |
| Lu4 | 2 | 0.993 0.844 0.143 | 25 | 23.542 | +1.458 | 15.17 | 1.54 |
| Ga1 | 4 | 0.359 0.427 0.788 | 13 | 13.779 | -0.779 | 17.59 | 1.61 |
| Ga2 | 4 | 0.799 0.118 0.039 | 13 | 13.592 | -0.592 | 19.98 | 1.68 |
| Ga3 | 4 | 0.894 0.072 0.212 | 13 | 13.786 | -0.786 | 17.36 | 1.61 |
| Ga4 | 4 | 0.033 0.614 0.038 | 13 | 13.534 | -0.534 | 19.55 | 1.67 |
| W1 | 2 | 0.875 0.250 0.500 | 14 | 13.889 | +0.111 | 15.82 | 1.56 |
| W2 | 4 | 0.435 0.710 0.660 | 14 | 14.101 | -0.101 | 17.85 | 1.62 |
| W3 | 2 | 0.694 0.037 0.350 | 14 | 14.083 | -0.083 | 16.69 | 1.59 |
| W4 | 2 | 0.000 0.000 0.500 | 14 | 13.973 | +0.027 | 15.65 | 1.55 |
| W5 | 2 | 0.057 0.462 0.651 | 14 | 14.083 | -0.083 | 16.74 | 1.59 |
| W6 | 4 | 0.815 0.790 0.340 | 14 | 14.090 | -0.090 | 17.86 | 1.62 |
| W7 | 2 | 0.250 0.500 0.500 | 14 | 13.973 | +0.027 | 15.66 | 1.55 |
| W8 | 2 | 0.375 0.250 0.500 | 14 | 13.899 | +0.101 | 15.85 | 1.56 |
| W9 | 2 | 0.194 0.038 0.350 | 14 | 14.076 | -0.076 | 16.58 | 1.58 |
| W10 | 2 | 0.556 0.462 0.651 | 14 | 14.072 | -0.072 | 16.61 | 1.58 |

For an error bar the charges were found again in r²SCAN with lighter settings: 500 eV, a 4×3×2 mesh, a grid of 96×144×216 points and no rVV10.

```
* Integrated atomic properties
# Integrable properties 1 to 4
# Id   cp   ncp   Name  Z   mult     Volume            Pop             Lap          electrons
  1    1    1      Ga   31  --   1.19013789E+02  3.03909691E+01 -2.35820998E+01  1.37839805E+01
  2    2    2      Ga   31  --   1.34894196E+02  3.04211867E+01  3.68047726E+00  1.35951663E+01
  3    3    3      Ga   31  --   1.17126651E+02  3.15631749E+01  2.69772555E+01  1.37841492E+01
  4    4    2      Ga   31  --   1.35301749E+02  3.05471193E+01 -3.22296302E+01  1.36005950E+01
  5    5    3      Ga   31  --   1.17364108E+02  3.08435036E+01 -1.28136865E+01  1.37876899E+01
  6    6    4      Ga   31  --   1.32380283E+02  3.07965544E+01  6.28697391E-01  1.35402457E+01
  7    7    1      Ga   31  --   1.18572428E+02  3.05600270E+01 -2.53050407E+01  1.37776267E+01
  8    8    4      Ga   31  --   1.32380283E+02  3.07965544E+01  6.28693858E-01  1.35402457E+01
  9    9    1      Ga   31  --   1.18572428E+02  3.05600270E+01 -2.53050420E+01  1.37776267E+01
  10   10   2      Ga   31  --   1.35301749E+02  3.05471193E+01 -3.22296322E+01  1.36005950E+01
  11   11   3      Ga   31  --   1.17364108E+02  3.08435036E+01 -1.28136940E+01  1.37876899E+01
  12   12   2      Ga   31  --   1.34894196E+02  3.04211867E+01  3.68047294E+00  1.35951663E+01
  13   13   3      Ga   31  --   1.17126651E+02  3.15631749E+01  2.69772620E+01  1.37841492E+01
  14   14   4      Ga   31  --   1.31955214E+02  3.03445136E+01 -5.07202944E+00  1.35352795E+01
  15   15   1      Ga   31  --   1.19013789E+02  3.03909691E+01 -2.35820934E+01  1.37839805E+01
  16   16   4      Ga   31  --   1.31955214E+02  3.03445136E+01 -5.07203211E+00  1.35352795E+01
  17   17   5      Lu   71  --   9.98464337E+01  6.75056950E+01 -8.11185761E+00  2.35409029E+01
  18   18   6      Lu   71  --   1.00191617E+02  6.68746254E+01 -2.01323204E-01  2.35419276E+01
  19   19   6      Lu   71  --   1.00191617E+02  6.68746254E+01 -2.01331083E-01  2.35419276E+01
  20   20   5      Lu   71  --   9.98464337E+01  6.75056950E+01 -8.11186317E+00  2.35409029E+01
  21   21   7      Lu   71  --   1.01005305E+02  6.68370837E+01  1.89467983E+01  2.35414961E+01
  22   22   8      Lu   71  --   1.01974073E+02  6.70506040E+01 -2.94482399E+01  2.35336472E+01
  23   23   8      Lu   71  --   1.01974073E+02  6.70506040E+01 -2.94482451E+01  2.35336472E+01
  24   24   7      Lu   71  --   1.01005305E+02  6.68370837E+01  1.89467967E+01  2.35414961E+01
  25   25   9      W    74  --   1.06888542E+02  3.41096269E+02  8.81481856E+02  1.38945381E+01
  26   26   10     W    74  --   1.20823507E+02  7.09566804E+01 -1.11016996E+00  1.41110480E+01
  27   27   11     W    74  --   1.12263923E+02  6.81856495E+01  3.08444292E+01  1.40745097E+01
  28   28   12     W    74  --   1.05423940E+02  2.60547527E+03 -7.32925329E+02  1.39659261E+01
  29   29   13     W    74  --   1.12556918E+02  6.80940874E+01  4.16567369E+00  1.40744768E+01
  30   30   14     W    74  --   1.20835568E+02  7.09841168E+01 -3.29212231E+00  1.40987801E+01
  31   31   9      W    74  --   1.06888542E+02  3.41096269E+02  8.81481859E+02  1.38945381E+01
  32   32   14     W    74  --   1.20922125E+02  7.24153506E+01  7.18080703E-02  1.41007435E+01
  33   33   13     W    74  --   1.12556918E+02  6.80940874E+01  4.16567024E+00  1.40744768E+01
  34   34   15     W    74  --   1.05552466E+02  2.25871986E+03 -5.32348055E+02  1.39662974E+01
  35   35   11     W    74  --   1.12263923E+02  6.81856495E+01  3.08444334E+01  1.40745097E+01
  36   36   10     W    74  --   1.20843476E+02  7.11956353E+01  7.86360251E+00  1.41115132E+01
  37   37   16     W    74  --   1.07123002E+02  5.39606241E+02  3.86431547E+02  1.39052236E+01
  38   38   10     W    74  --   1.20843476E+02  7.11956353E+01  7.86360259E+00  1.41115132E+01
  39   39   17     W    74  --   1.11573842E+02  6.86319716E+01 -6.49679995E+01  1.40696476E+01
  40   40   12     W    74  --   1.05415113E+02  2.60547491E+03 -5.48222838E+02  1.39655677E+01
  41   41   18     W    74  --   1.11769425E+02  6.80727896E+01  1.79641952E+01  1.40647595E+01
  42   42   14     W    74  --   1.20922125E+02  7.24153506E+01  7.18075515E-02  1.41007435E+01
  43   43   16     W    74  --   1.07123002E+02  5.39606241E+02  3.86431547E+02  1.39052236E+01
  44   44   14     W    74  --   1.20835568E+02  7.09841168E+01 -3.29212216E+00  1.40987801E+01
  45   45   18     W    74  --   1.11769425E+02  6.80727896E+01  1.79641881E+01  1.40647595E+01
  46   46   15     W    74  --   1.05552466E+02  2.25871986E+03 -5.32348062E+02  1.39662974E+01
  47   47   17     W    74  --   1.11573842E+02  6.86319716E+01 -6.49679652E+01  1.40696476E+01
  48   48   10     W    74  --   1.20823507E+02  7.09566804E+01 -1.11016912E+00  1.41110480E+01
------------------------------------------------------------------------------------------------
  Sum                            5.53239634E+03  1.36343376E+04 -4.85289697E-09  7.43999982E+02
```

critic2 took 12.1 s, reading the grids included, with 16 threads (Intel(R) Xeon(R) Processor).

The error bar is the size of the change in each element's mean. It covers the settings, but neither the functional nor the choice of how to divide space.

| Element | First run (e) | Lighter settings (e) | ± |
| --- | --- | --- | --- |
| Lu | +1.453 | +1.461 | 0.008 |
| Ga | -0.673 | -0.676 | 0.003 |
| W | -0.036 | -0.036 | 0.001 |

Hirshfeld's rule divides space otherwise. It shares the density at each point among the atoms in proportion to their free, neutral densities, and usually gives smaller charges. Here it was applied to the smooth valence density of the first run.

```
* Integrated atomic properties
# Integrable properties 1 to 4
# Id   cp   ncp   Name  Z   mult     Volume            Pop             Lap          electrons
  1    1    1      Ga   31  --   9.59230334E+01  3.12106905E+01 -5.24242871E-01  1.30749870E+01
  2    2    2      Ga   31  --   1.11503668E+02  3.18489745E+01 -4.79017924E-01  1.30515173E+01
  3    3    3      Ga   31  --   9.49981373E+01  3.03913993E+01 -4.96620682E-01  1.30782303E+01
  4    4    2      Ga   31  --   1.11503648E+02  3.18099788E+01 -4.79231244E-01  1.30515165E+01
  5    5    3      Ga   31  --   9.49980663E+01  3.03140087E+01 -4.92964449E-01  1.30782268E+01
  6    6    4      Ga   31  --   1.11089513E+02  3.00770651E+01 -4.29261909E-01  1.30478083E+01
  7    7    1      Ga   31  --   9.59231046E+01  3.03214909E+01 -5.03793366E-01  1.30749903E+01
  8    8    4      Ga   31  --   1.11089513E+02  3.00770651E+01 -4.29261909E-01  1.30478083E+01
  9    9    1      Ga   31  --   9.59231046E+01  3.03214909E+01 -5.03793366E-01  1.30749903E+01
  10   10   2      Ga   31  --   1.11503648E+02  3.18099788E+01 -4.79231244E-01  1.30515165E+01
  11   11   3      Ga   31  --   9.49980663E+01  3.03140087E+01 -4.92964449E-01  1.30782268E+01
  12   12   2      Ga   31  --   1.11503668E+02  3.18489745E+01 -4.79017924E-01  1.30515173E+01
  13   13   3      Ga   31  --   9.49981373E+01  3.03913993E+01 -4.96620682E-01  1.30782303E+01
  14   14   4      Ga   31  --   1.11089467E+02  2.99589357E+01 -4.30955568E-01  1.30478065E+01
  15   15   1      Ga   31  --   9.59230334E+01  3.12106905E+01 -5.24242871E-01  1.30749870E+01
  16   16   4      Ga   31  --   1.11089467E+02  2.99589357E+01 -4.30955568E-01  1.30478065E+01
  17   17   5      Lu   71  --   1.46117205E+02  8.23624001E+01  1.07822496E+00  2.48344244E+01
  18   18   6      Lu   71  --   1.46996418E+02  7.69197442E+01  1.10007505E+00  2.48339784E+01
  19   19   6      Lu   71  --   1.46996418E+02  7.69197442E+01  1.10007505E+00  2.48339784E+01
  20   20   5      Lu   71  --   1.46117205E+02  8.23624001E+01  1.07822497E+00  2.48344244E+01
  21   21   7      Lu   71  --   1.48651949E+02  7.62082990E+01  1.09831565E+00  2.48312088E+01
  22   22   8      Lu   71  --   1.50043738E+02  7.12315845E+01  1.12928407E+00  2.48267407E+01
  23   23   8      Lu   71  --   1.50043738E+02  7.12315845E+01  1.12928407E+00  2.48267407E+01
  24   24   7      Lu   71  --   1.48651949E+02  7.62082990E+01  1.09831565E+00  2.48312088E+01
  25   25   9      W    74  --   1.08481416E+02  2.37695618E+02  5.12691307E+00  1.39743168E+01
  26   26   10     W    74  --   1.17641771E+02  7.24147697E+01  1.46693937E+00  1.40186122E+01
  27   27   11     W    74  --   1.11721555E+02  7.21159102E+01  4.49784088E+00  1.40396995E+01
  28   28   12     W    74  --   1.06192073E+02  1.64628105E+03 -1.73139299E+01  1.39945278E+01
  29   29   13     W    74  --   1.12015865E+02  7.33243548E+01  3.80033613E+00  1.40392077E+01
  30   30   14     W    74  --   1.17893212E+02  7.24710324E+01  1.45603596E+00  1.40164955E+01
  31   31   9      W    74  --   1.08481416E+02  2.37695618E+02  5.12691307E+00  1.39743168E+01
  32   32   14     W    74  --   1.17893177E+02  7.19709963E+01  1.45790123E+00  1.40164935E+01
  33   33   13     W    74  --   1.12015865E+02  7.33243548E+01  3.80033613E+00  1.40392077E+01
  34   34   15     W    74  --   1.06315363E+02  1.43057114E+03 -1.47187267E+01  1.39946442E+01
  35   35   11     W    74  --   1.11721555E+02  7.21159102E+01  4.49784088E+00  1.40396995E+01
  36   36   10     W    74  --   1.17641909E+02  7.23216159E+01  1.46670842E+00  1.40186198E+01
  37   37   16     W    74  --   1.08526035E+02  3.61168176E+02  3.67932335E+00  1.39755916E+01
  38   38   10     W    74  --   1.17641909E+02  7.23216159E+01  1.46670842E+00  1.40186198E+01
  39   39   17     W    74  --   1.11387510E+02  7.17052697E+01  4.57045435E+00  1.40407166E+01
  40   40   12     W    74  --   1.06191918E+02  1.64628104E+03 -1.73201317E+01  1.39945183E+01
  41   41   18     W    74  --   1.11650412E+02  7.25870828E+01  3.94349296E+00  1.40396435E+01
  42   42   14     W    74  --   1.17893177E+02  7.19709963E+01  1.45790123E+00  1.40164935E+01
  43   43   16     W    74  --   1.08526035E+02  3.61168176E+02  3.67932334E+00  1.39755916E+01
  44   44   14     W    74  --   1.17893212E+02  7.24710324E+01  1.45603596E+00  1.40164955E+01
  45   45   18     W    74  --   1.11650412E+02  7.25870828E+01  3.94349296E+00  1.40396435E+01
  46   46   15     W    74  --   1.06315363E+02  1.43057114E+03 -1.47187267E+01  1.39946442E+01
  47   47   17     W    74  --   1.11387510E+02  7.17052697E+01  4.57045435E+00  1.40407166E+01
  48   48   10     W    74  --   1.17641771E+02  7.24147697E+01  1.46693937E+00  1.40186122E+01
------------------------------------------------------------------------------------------------
  Sum                            5.53239634E+03  9.61456316E+03 -1.41150100E-07  7.43999998E+02
```

critic2 took 62.9 s, reading the grids included, with 16 threads (AMD EPYC).

| Element | Valence | Mean N | Hirshfeld charge (e) | Bader charge (e) |
| --- | --- | --- | --- | --- |
| Lu | 25 | 24.832 | +0.168 | +1.453 |
| Ga | 13 | 13.063 | -0.063 | -0.673 |
| W | 14 | 14.014 | -0.014 | -0.036 |

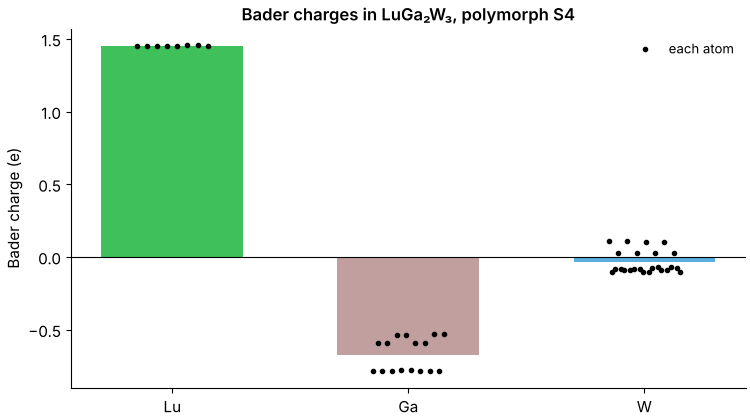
The Bader charge of each atom (dots) and each element's mean (bars).

Neighbours are pairs with no third atom in the sphere that they span, and within 1.2 times either atom's nearest distance, with each distance scaled by the two covalent radii. A contact with under a fifth of the density of the densest one between the same elements is left out, as is one whose line dips twice. Along each pair's straight line the density of all electrons was interpolated, and its least value found. That lies close to the bond critical point of an unbent bond. It is low where closed shells touch, and higher where electrons are shared. Its place divides the distance into two radii.

| Pair | Distance (Å) | In the cell | Least density (e/Å³) | First radius (Å) | Second radius (Å) |
| --- | --- | --- | --- | --- | --- |
| Ga2–Ga3 | 2.472 | 4 | 0.388 | 1.24 | 1.24 |
| Ga1–Ga4 | 2.483 | 4 | 0.382 | 1.24 | 1.24 |
| Ga4–Ga4 | 2.492 | 2 | 0.371 | 1.25 | 1.25 |
| Ga2–Ga4 | 2.493 | 4 | 0.370 | 1.25 | 1.25 |
| Ga2–Ga2 | 2.500 | 2 | 0.364 | 1.25 | 1.25 |
| Ga4–Ga4 | 2.713 | 2 | 0.289 | 1.36 | 1.36 |
| W4–W9 | 2.687 | 4 | 0.457 | 1.34 | 1.34 |
| W3–W4 | 2.691 | 4 | 0.454 | 1.35 | 1.35 |
| W10–W7 | 2.694 | 4 | 0.452 | 1.35 | 1.35 |
| W5–W7 | 2.696 | 4 | 0.450 | 1.35 | 1.35 |
| W1–W7 | 2.742 | 4 | 0.417 | 1.37 | 1.37 |
| W7–W8 | 2.743 | 4 | 0.416 | 1.37 | 1.37 |
| W4–W8 | 2.745 | 4 | 0.414 | 1.37 | 1.37 |
| W1–W4 | 2.746 | 4 | 0.414 | 1.37 | 1.37 |
| W2–W5 | 2.746 | 4 | 0.429 | 1.37 | 1.37 |
| W5–W6 | 2.746 | 4 | 0.429 | 1.37 | 1.37 |
| W6–W9 | 2.746 | 4 | 0.429 | 1.37 | 1.37 |
| W2–W9 | 2.748 | 4 | 0.426 | 1.37 | 1.37 |
| W10–W6 | 2.748 | 4 | 0.428 | 1.37 | 1.37 |
| W2–W3 | 2.749 | 4 | 0.427 | 1.37 | 1.37 |
| W3–W6 | 2.749 | 4 | 0.426 | 1.37 | 1.37 |
| W10–W2 | 2.749 | 4 | 0.426 | 1.37 | 1.37 |
| W1–W6 | 2.803 | 4 | 0.391 | 1.40 | 1.40 |
| W2–W8 | 2.804 | 4 | 0.390 | 1.40 | 1.40 |
| W1–W2 | 2.807 | 4 | 0.388 | 1.40 | 1.40 |
| W6–W8 | 2.810 | 4 | 0.386 | 1.41 | 1.41 |
| W1–W9 | 3.059 | 2 | 0.287 | 1.50 | 1.56 |
| W8–W9 | 3.060 | 2 | 0.287 | 1.50 | 1.56 |
| W3–W8 | 3.064 | 2 | 0.285 | 1.56 | 1.50 |
| W10–W8 | 3.064 | 2 | 0.285 | 1.56 | 1.50 |
| W1–W5 | 3.065 | 2 | 0.285 | 1.53 | 1.53 |
| W10–W8 | 3.065 | 2 | 0.285 | 1.56 | 1.50 |
| W1–W5 | 3.066 | 2 | 0.284 | 1.50 | 1.56 |
| W1–W3 | 3.068 | 2 | 0.284 | 1.50 | 1.56 |
| W2–W4 | 3.164 | 4 | 0.266 | 1.58 | 1.58 |
| W2–W7 | 3.164 | 4 | 0.265 | 1.58 | 1.58 |
| W6–W7 | 3.165 | 4 | 0.265 | 1.58 | 1.58 |
| W4–W6 | 3.166 | 4 | 0.265 | 1.58 | 1.58 |
| W6–W6 | 3.276 | 2 | 0.242 | 1.64 | 1.64 |
| W2–W2 | 3.281 | 2 | 0.242 | 1.64 | 1.64 |
| W1–W8 | 3.283 | 4 | 0.241 | 1.64 | 1.64 |
| W2–W2 | 3.284 | 2 | 0.241 | 1.64 | 1.64 |
| W6–W6 | 3.290 | 2 | 0.240 | 1.65 | 1.65 |
| Ga3–W9 | 2.545 | 4 | 0.409 | 1.20 | 1.35 |
| Ga1–W10 | 2.549 | 4 | 0.406 | 1.20 | 1.35 |
| Ga3–W3 | 2.556 | 4 | 0.403 | 1.20 | 1.35 |
| Ga1–W5 | 2.558 | 4 | 0.401 | 1.20 | 1.36 |
| Ga3–W6 | 2.841 | 4 | 0.284 | 1.45 | 1.39 |
| Ga1–W6 | 2.849 | 4 | 0.282 | 1.45 | 1.40 |
| Ga3–W2 | 2.850 | 4 | 0.282 | 1.45 | 1.40 |
| Ga1–W2 | 2.857 | 4 | 0.280 | 1.46 | 1.40 |
| Lu2–Ga1 | 2.870 | 4 | 0.203 | 1.41 | 1.46 |
| Lu4–Ga3 | 2.877 | 4 | 0.202 | 1.41 | 1.47 |
| Lu3–Ga3 | 2.879 | 4 | 0.200 | 1.41 | 1.47 |
| Lu3–Ga1 | 2.891 | 4 | 0.197 | 1.42 | 1.47 |
| Lu1–Ga3 | 2.894 | 4 | 0.199 | 1.42 | 1.48 |
| Lu2–Ga3 | 2.900 | 4 | 0.197 | 1.42 | 1.48 |
| Lu1–Ga1 | 2.909 | 4 | 0.196 | 1.43 | 1.48 |
| Lu4–Ga1 | 2.940 | 4 | 0.186 | 1.41 | 1.53 |
| Lu3–Ga4 | 2.977 | 4 | 0.175 | 1.43 | 1.55 |
| Lu1–Ga4 | 3.015 | 4 | 0.163 | 1.45 | 1.57 |
| Lu4–Ga4 | 3.024 | 4 | 0.162 | 1.45 | 1.57 |
| Lu1–Ga2 | 3.029 | 4 | 0.163 | 1.45 | 1.58 |
| Lu2–Ga2 | 3.033 | 4 | 0.164 | 1.46 | 1.58 |
| Lu2–Ga2 | 3.079 | 4 | 0.155 | 1.48 | 1.60 |
| Lu4–Ga2 | 3.172 | 4 | 0.144 | 1.49 | 1.68 |
| Lu4–Ga2 | 3.210 | 4 | 0.136 | 1.51 | 1.70 |
| Lu3–Ga2 | 3.241 | 4 | 0.137 | 1.52 | 1.72 |
| Lu1–Ga4 | 3.263 | 4 | 0.136 | 1.53 | 1.73 |
| Lu3–Ga4 | 3.316 | 4 | 0.128 | 1.53 | 1.79 |
| Lu2–Ga4 | 3.324 | 4 | 0.126 | 1.53 | 1.79 |
| Lu2–W6 | 3.170 | 4 | 0.182 | 1.46 | 1.71 |
| Lu3–W2 | 3.170 | 4 | 0.184 | 1.46 | 1.71 |
| Lu1–W2 | 3.183 | 4 | 0.179 | 1.46 | 1.72 |
| Lu4–W6 | 3.233 | 4 | 0.170 | 1.49 | 1.75 |
| Lu2–W10 | 3.592 | 2 | 0.156 | 1.51 | 2.08 |
| Lu3–W9 | 3.601 | 2 | 0.155 | 1.51 | 2.09 |
| Lu3–W10 | 3.607 | 2 | 0.153 | 1.51 | 2.09 |
| Lu1–W3 | 3.608 | 2 | 0.154 | 1.52 | 2.09 |
| Lu2–W3 | 3.608 | 2 | 0.154 | 1.52 | 2.09 |
| Lu1–W5 | 3.618 | 2 | 0.152 | 1.52 | 2.10 |
| Lu4–W9 | 3.648 | 2 | 0.149 | 1.53 | 2.12 |
| Lu1–Lu3 | 3.283 | 4 | 0.142 | 1.64 | 1.64 |
| Lu2–Lu4 | 3.284 | 4 | 0.141 | 1.64 | 1.64 |

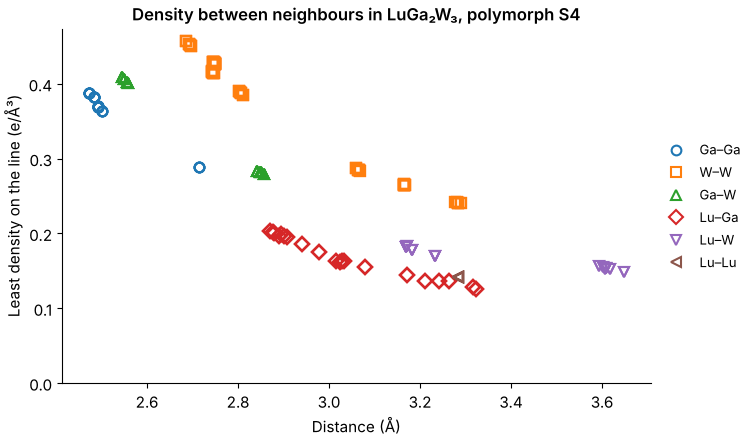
The least electron density on the straight line between each pair of neighbours, against their distance.

This is the density in e/Å³ along the densest contact of each pair of elements, against the share of the way from the first atom to the second.

| Share | Ga–Ga, 2.47 Å | W–W, 2.69 Å | Ga–W, 2.54 Å | Lu–Ga, 2.87 Å | Lu–W, 3.17 Å | Lu–Lu, 3.28 Å |
| --- | --- | --- | --- | --- | --- | --- |
| 0.15 | 24.7 | 25.4 | 22.3 | 20.3 | 13.6 | 11.9 |
| 0.20 | 7.71 | 8.97 | 6.73 | 6.94 | 4.83 | 4.25 |
| 0.25 | 2.57 | 4.05 | 2.24 | 2.97 | 1.9 | 1.62 |
| 0.30 | 1.09 | 1.89 | 0.987 | 1.27 | 0.758 | 0.641 |
| 0.35 | 0.627 | 0.985 | 0.597 | 0.575 | 0.351 | 0.297 |
| 0.40 | 0.464 | 0.628 | 0.458 | 0.306 | 0.217 | 0.183 |
| 0.45 | 0.402 | 0.492 | 0.412 | 0.217 | 0.185 | 0.149 |
| 0.50 | 0.388 | 0.457 | 0.419 | 0.204 | 0.191 | 0.142 |
| 0.55 | 0.403 | 0.49 | 0.491 | 0.228 | 0.22 | 0.149 |
| 0.60 | 0.465 | 0.621 | 0.695 | 0.278 | 0.284 | 0.183 |
| 0.65 | 0.629 | 0.968 | 1.19 | 0.375 | 0.436 | 0.299 |
| 0.70 | 1.09 | 1.86 | 2.37 | 0.595 | 0.836 | 0.643 |
| 0.75 | 2.58 | 3.99 | 4.97 | 1.25 | 1.96 | 1.62 |
| 0.80 | 7.72 | 8.9 | 10.8 | 3.73 | 5.01 | 4.25 |
| 0.85 | 24.7 | 25.3 | 31.9 | 14.1 | 13.5 | 11.9 |

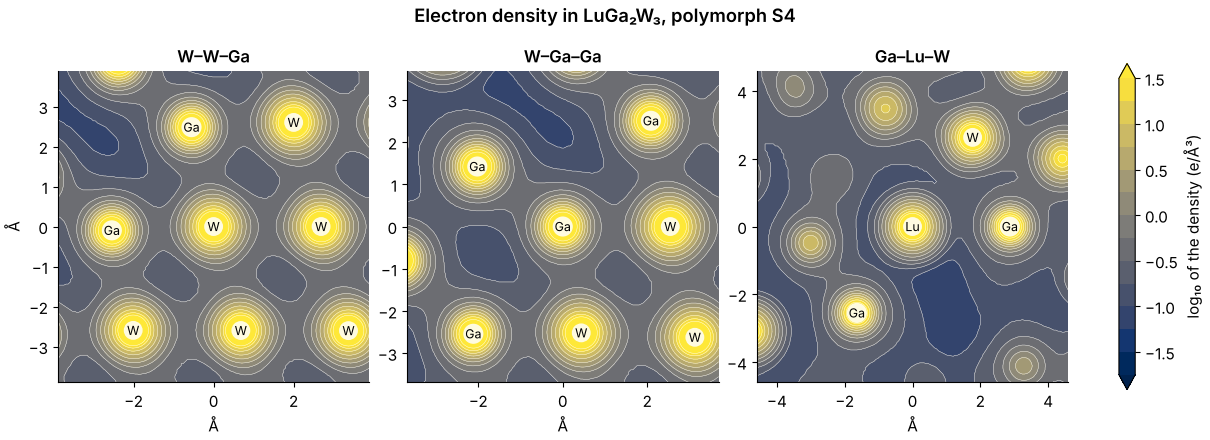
The density of all electrons in planes through W–W–Ga, W–Ga–Ga and Ga–Lu–W, with contours a quarter of a decade apart. Atoms within 0.35 Å of a plane are labelled.

The electron localisation function, ELF, is near 1 where electrons pair, 0.5 in a uniform gas, and near 0 between closed shells. It was found from the smooth valence orbitals on a grid of 40×56×90 points, so it is only qualitative near a nucleus, and means nothing inside the cores. These are its values along the same lines.

| Share | Ga–Ga | W–W | Ga–W | Lu–Ga | Lu–W | Lu–Lu |
| --- | --- | --- | --- | --- | --- | --- |
| 0.25 | 0.16 | 0.76 | 0.18 | 0.62 | 0.54 | 0.51 |
| 0.30 | 0.21 | 0.57 | 0.22 | 0.46 | 0.33 | 0.30 |
| 0.35 | 0.23 | 0.39 | 0.23 | 0.26 | 0.15 | 0.15 |
| 0.40 | 0.32 | 0.32 | 0.31 | 0.13 | 0.10 | 0.10 |
| 0.45 | 0.47 | 0.35 | 0.38 | 0.11 | 0.16 | 0.15 |
| 0.50 | 0.55 | 0.38 | 0.33 | 0.20 | 0.26 | 0.19 |
| 0.55 | 0.47 | 0.35 | 0.27 | 0.35 | 0.28 | 0.15 |
| 0.60 | 0.31 | 0.31 | 0.29 | 0.38 | 0.24 | 0.11 |
| 0.65 | 0.23 | 0.36 | 0.43 | 0.28 | 0.25 | 0.15 |
| 0.70 | 0.21 | 0.54 | 0.64 | 0.22 | 0.37 | 0.31 |
| 0.75 | 0.16 | 0.74 | 0.79 | 0.21 | 0.61 | 0.51 |

| Pair | Mean ELF where the density is least |
| --- | --- |
| Ga–Ga | 0.55 |
| W–W | 0.40 |
| Ga–W | 0.33 |
| Lu–Ga | 0.16 |
| Lu–W | 0.19 |
| Lu–Lu | 0.19 |

Its maxima above 0.6 that lie over 0.45 Å from every nucleus mark bonding pairs, lone pairs, or the closed outer shell of an anion or a cation. One this close to a heavy atom can lie inside its core. In a void with almost no density the function is unreliable. This is the highest beside each site.

| Nearest site | ELF | Fractional position | Distance (Å) | Next nearest | Its distance (Å) |
| --- | --- | --- | --- | --- | --- |
| W2 | 0.85 | 0.500 0.250 0.344 | 0.47 | W9 | 2.29 |
| W6 | 0.85 | 0.250 0.250 0.656 | 0.47 | W10 | 2.28 |
| W3 | 0.85 | 0.725 0.000 0.356 | 0.45 | W6 | 2.32 |
| W5 | 0.85 | 0.025 0.500 0.644 | 0.45 | W2 | 2.31 |
| W10 | 0.85 | 0.475 0.500 0.356 | 0.45 | W2 | 2.32 |
| W9 | 0.85 | 0.225 0.000 0.356 | 0.45 | W6 | 2.31 |
| Lu2 | 0.71 | 0.525 0.893 0.156 | 0.52 | Ga3 | 2.50 |
| Lu4 | 0.71 | 0.025 0.214 0.844 | 0.51 | Ga1 | 2.51 |
| Lu3 | 0.70 | 0.725 0.607 0.844 | 0.52 | Ga1 | 2.49 |
| Lu1 | 0.70 | 0.275 0.714 0.833 | 0.49 | Ga3 | 2.51 |
| Ga3 | 0.60 | 0.700 0.107 0.789 | 1.58 | W6 | 1.93 |

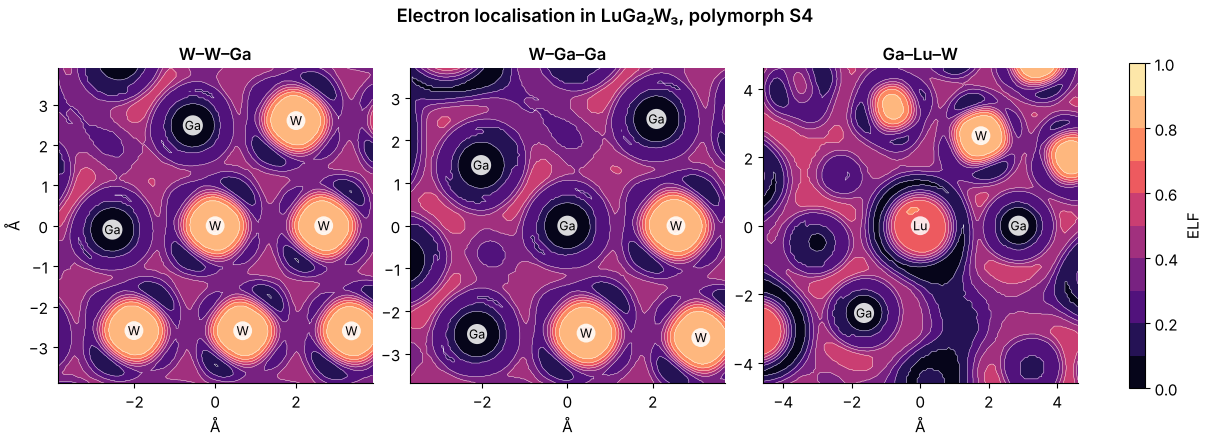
The electron localisation function of the valence electrons in planes through W–W–Ga, W–Ga–Ga and Ga–Lu–W. Atoms within 0.35 Å of a plane are labelled, and values inside their cores mean nothing. Any specks or ragged edges where the density is low are numerical noise.

VASP averages an electron's electrostatic energy in the smooth density over a small sphere round each nucleus. Between atoms of one element, a lower energy tends to bind the core electrons more tightly. It isn't a core level, which also feels exchange and correlation, and the true shape of the atom's own shells inside its sphere. So calculated core levels can split by more or less. These are VASP's values in eV, with the atoms in order of atomic number.

```
 average (electrostatic) potential at core
       1-111.8255       2-112.2966       3-111.8150       4-112.2966       5-111.8150
       6-112.3571       7-111.8256       8-112.3571       9-111.8256      10-112.2966
      11-111.8150      12-112.2966      13-111.8150      14-112.3572      15-111.8255
      16-112.3572      17 -34.1539      18 -34.1498      19 -34.1498      20 -34.1539
      21 -34.1391      22 -34.2127      23 -34.2127      24 -34.1391      25 -94.8243
      26 -94.7470      27 -94.6473      28 -94.7564      29 -94.6565      30 -94.7566
      31 -94.8243      32 -94.7566      33 -94.6565      34 -94.7596      35 -94.6473
      36 -94.7470      37 -94.8156      38 -94.7470      39 -94.6492      40 -94.7564
      41 -94.6661      42 -94.7566      43 -94.8156      44 -94.7566      45 -94.6661
      46 -94.7596      47 -94.6492      48 -94.7470
```

| Site | Energy at the core (eV) | Below the element's mean (eV) | Madelung potential of the Bader charges (V) |
| --- | --- | --- | --- |
| Lu1 | -34.154 | -0.01 | -9.56 |
| Lu2 | -34.150 | -0.01 | -9.57 |
| Lu3 | -34.139 | -0.02 | -9.36 |
| Lu4 | -34.213 | +0.05 | -9.42 |
| Ga1 | -111.826 | -0.25 | +7.12 |
| Ga2 | -112.297 | +0.22 | +6.26 |
| Ga3 | -111.815 | -0.26 | +7.10 |
| Ga4 | -112.357 | +0.28 | +5.87 |
| W1 | -94.824 | +0.09 | -3.21 |
| W2 | -94.747 | +0.02 | -0.75 |
| W3 | -94.647 | -0.08 | -2.07 |
| W4 | -94.756 | +0.02 | -2.66 |
| W5 | -94.656 | -0.08 | -2.06 |
| W6 | -94.757 | +0.02 | -0.88 |
| W7 | -94.760 | +0.03 | -2.63 |
| W8 | -94.816 | +0.08 | -3.12 |
| W9 | -94.649 | -0.08 | -2.13 |
| W10 | -94.666 | -0.07 | -2.08 |

The Madelung potentials are Ewald sums over point charges at the other nuclei. A higher one binds electrons more tightly, but it leaves out the atom's own charge and the shapes of its neighbours, so it need not follow small shifts. Their energy, E = ½ Σ qV, is -1.89 eV per atom with the Bader charges.

## Thermal expansion and heat capacity of polymorph S4

The phonons here are calculated in the learned interatomic potential that was used for the structure search.

A harmonic crystal doesn't expand. A real one does because its frequencies change with strain, so that straining it can lower the phonons' free energy at the cost of some elastic energy. Two routes are taken. The first expands to first order about the static structure, which gives every direction. The second finds the least of the free energy over several volumes, which also gives the bulk modulus against temperature, but it keeps the static shape of the cell at each volume. Neither includes the change of frequency that the phonons' own amplitudes bring.

### Polymorph S4

The structure (C2/m, 48 atoms) was taken from DFT and relaxed again in the learned potential, since phonons need a structure at rest in the forces that are used. Its volume went from 17.079 to 17.234 Å³ per atom, a change of 0.9%, and the furthest that an atom moved within the cell was 0.034 Å. The conventional cell is then a = 17.641, b = 6.570 and c = 15.730 Å, with α = 90.0°, β = 114.8° and γ = 90.0°.

The force constants come from moving each of the 48 atoms of the primitive cell by ±0.02 Å along three axes, in a supercell of 2304 atoms whose shortest repeat is 36.7 Å. On a mesh of 10×8×4 wave vectors, which avoids Γ, the frequencies reach 8.41 THz and average 4.59 THz. The lowest is 0.27 THz, so none is imaginary.

The mesh's modes are spread as follows, per atom of the crystal. Each mode is divided among the elements by their shares of its kinetic energy.

| Frequency (THz) | All | Ga | Lu | W |
| --- | --- | --- | --- | --- |
| 0.00 to 0.28 | 0.0001 | 0.0000 | 0.0000 | 0.0001 |
| 0.28 to 0.56 | 0.0013 | 0.0002 | 0.0003 | 0.0008 |
| 0.56 to 0.84 | 0.0060 | 0.0019 | 0.0011 | 0.0029 |
| 0.84 to 1.12 | 0.0120 | 0.0049 | 0.0021 | 0.0050 |
| 1.12 to 1.40 | 0.0171 | 0.0072 | 0.0032 | 0.0067 |
| 1.40 to 1.68 | 0.0348 | 0.0157 | 0.0091 | 0.0100 |
| 1.68 to 1.96 | 0.0470 | 0.0159 | 0.0182 | 0.0129 |
| 1.96 to 2.24 | 0.1206 | 0.0413 | 0.0599 | 0.0194 |
| 2.24 to 2.52 | 0.1440 | 0.0460 | 0.0734 | 0.0246 |
| 2.52 to 2.80 | 0.0974 | 0.0257 | 0.0461 | 0.0256 |
| 2.80 to 3.08 | 0.0974 | 0.0236 | 0.0344 | 0.0394 |
| 3.08 to 3.36 | 0.1240 | 0.0326 | 0.0387 | 0.0526 |
| 3.36 to 3.64 | 0.1486 | 0.0381 | 0.0453 | 0.0652 |
| 3.64 to 3.92 | 0.1987 | 0.0427 | 0.0476 | 0.1084 |
| 3.92 to 4.20 | 0.2405 | 0.0420 | 0.0353 | 0.1631 |
| 4.20 to 4.48 | 0.2555 | 0.0493 | 0.0256 | 0.1806 |
| 4.48 to 4.77 | 0.1888 | 0.0275 | 0.0120 | 0.1493 |
| 4.77 to 5.05 | 0.1665 | 0.0313 | 0.0079 | 0.1273 |
| 5.05 to 5.33 | 0.1107 | 0.0227 | 0.0035 | 0.0844 |
| 5.33 to 5.61 | 0.1062 | 0.0345 | 0.0048 | 0.0669 |
| 5.61 to 5.89 | 0.2036 | 0.0867 | 0.0159 | 0.1011 |
| 5.89 to 6.17 | 0.1935 | 0.0828 | 0.0082 | 0.1025 |
| 6.17 to 6.45 | 0.0789 | 0.0373 | 0.0015 | 0.0401 |
| 6.45 to 6.73 | 0.1212 | 0.0536 | 0.0021 | 0.0656 |
| 6.73 to 7.01 | 0.0668 | 0.0435 | 0.0017 | 0.0216 |
| 7.01 to 7.29 | 0.0491 | 0.0476 | 0.0007 | 0.0008 |
| 7.29 to 7.57 | 0.0031 | 0.0030 | 0.0001 | 0.0000 |
| 8.13 to 8.41 | 0.1667 | 0.1423 | 0.0013 | 0.0230 |

#### Heat capacity and entropy

With x = hν/kT, a mode adds k·x²eˣ/(eˣ − 1)² to the heat capacity, k[x/(eˣ − 1) − ln(1 − e⁻ˣ)] to the entropy, and hν/2 + kT ln(1 − e⁻ˣ) to the free energy. These are averaged over the mesh, and given per atom. The mean square frequency is 23.89 THz², which corresponds to a Debye temperature of (h/k)·√(5⟨ν²⟩/3) = 303 K.

| T (K) | Free energy (meV) | Energy (meV) | Entropy (k) | Cv (k) | Cv (J/(g K)) |
| --- | --- | --- | --- | --- | --- |
| 0 | 28.49 | 28.49 | 0.0000 | 0.0000 | 0.0000 |
| 30 | 28.43 | 28.71 | 0.1090 | 0.3166 | 0.0182 |
| 40 | 28.28 | 29.10 | 0.2388 | 0.6073 | 0.0350 |
| 50 | 28.00 | 29.76 | 0.4077 | 0.9173 | 0.0528 |
| 75 | 26.59 | 32.49 | 0.9124 | 1.5802 | 0.0910 |
| 100 | 24.06 | 36.41 | 1.4322 | 2.0213 | 0.1165 |
| 125 | 20.45 | 41.08 | 1.9157 | 2.3011 | 0.1326 |
| 150 | 15.84 | 46.25 | 2.3523 | 2.4820 | 0.1430 |
| 200 | 4.05 | 57.44 | 3.0981 | 2.6878 | 0.1548 |
| 250 | −10.66 | 69.27 | 3.7104 | 2.7933 | 0.1609 |
| 300 | −27.79 | 81.45 | 4.2255 | 2.8538 | 0.1644 |
| 350 | −46.97 | 93.83 | 4.6684 | 2.8913 | 0.1666 |
| 400 | −67.94 | 106.35 | 5.0562 | 2.9162 | 0.1680 |
| 450 | −90.48 | 118.95 | 5.4008 | 2.9334 | 0.1690 |
| 500 | −114.43 | 131.62 | 5.7105 | 2.9459 | 0.1697 |
| 600 | −166.03 | 157.08 | 6.2492 | 2.9622 | 0.1707 |
| 700 | −221.90 | 182.65 | 6.7066 | 2.9722 | 0.1712 |
| 800 | −281.44 | 208.29 | 7.1040 | 2.9786 | 0.1716 |
| 900 | −344.20 | 233.98 | 7.4551 | 2.9831 | 0.1719 |
| 1000 | −409.82 | 259.70 | 7.7695 | 2.9863 | 0.1720 |

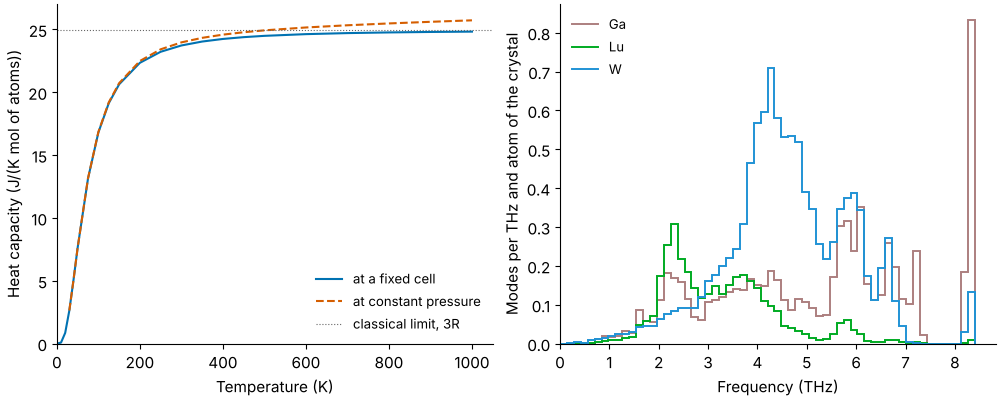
The lattice's heat capacity in S4 (left), and the density of the phonons from which it comes, divided among the elements by their shares of each mode's kinetic energy (right).

#### Stiffness

The cell was strained by ±0.6% in each of the six Voigt directions, with shears as engineering strains, and its atoms were relaxed each time. x, y and z are the Cartesian axes in which the conventional cell's unit vectors are a = (1.000, 0.000, 0.000), b = (0.000, 1.000, 0.000), c = (−0.420, 0.000, 0.907). Stresses are in GPa, and positive in tension.

| Strain | xx | yy | zz | yz | xz | xy | Energy (meV/atom) | Largest shift (Å) |
| --- | --- | --- | --- | --- | --- | --- | --- | --- |
| +xx | 1.758 | 0.650 | 0.523 | 0.000 | −0.006 | 0.000 | 0.571 | 0.012 |
| −xx | −1.828 | −0.715 | −0.553 | 0.000 | 0.002 | 0.000 | 0.587 | 0.009 |
| +yy | 0.667 | 1.592 | 0.544 | 0.000 | −0.006 | 0.000 | 0.515 | 0.011 |
| −yy | −0.698 | −1.687 | −0.571 | 0.000 | 0.002 | 0.000 | 0.542 | 0.008 |
| +zz | 0.521 | 0.530 | 1.599 | 0.000 | −0.006 | 0.000 | 0.522 | 0.011 |
| −zz | −0.555 | −0.581 | −1.708 | 0.000 | 0.002 | 0.000 | 0.546 | 0.009 |
| +yz | −0.003 | −0.007 | −0.008 | 0.607 | 0.000 | −0.001 | 0.198 | 0.010 |
| −yz | −0.003 | −0.007 | −0.008 | −0.607 | 0.000 | 0.001 | 0.198 | 0.010 |
| +xz | −0.021 | −0.017 | −0.013 | 0.000 | 0.519 | 0.000 | 0.167 | 0.008 |
| −xz | −0.008 | 0.000 | −0.003 | 0.000 | −0.523 | 0.000 | 0.169 | 0.008 |
| +xy | −0.013 | −0.007 | 0.000 | −0.001 | 0.000 | 0.740 | 0.240 | 0.002 |
| −xy | −0.013 | −0.007 | 0.000 | 0.001 | 0.000 | −0.740 | 0.241 | 0.002 |

Each column of the stiffness is the difference between two such stresses over 0.012. So C₁₁ = (1.758 − (−1.828))/0.012 = 298.8 GPa. Making the matrix symmetric and giving it the relaxed structure's symmetry changes no entry by more than 0.4 GPa.

| C (GPa) | xx | yy | zz | yz | xz | xy |
| --- | --- | --- | --- | --- | --- | --- |
| xx | 298.8 | 113.8 | 89.7 | 0.0 | −0.9 | 0.0 |
| yy | 113.8 | 273.3 | 92.8 | 0.0 | −1.0 | 0.0 |
| zz | 89.7 | 92.8 | 275.6 | 0.0 | −0.7 | 0.0 |
| yz | 0.0 | 0.0 | 0.0 | 101.1 | 0.0 | −0.2 |
| xz | −0.9 | −1.0 | −0.7 | 0.0 | 86.8 | 0.0 |
| xy | 0.0 | 0.0 | 0.0 | −0.2 | 0.0 | 123.3 |

Its least eigenvalue is 86.8 GPa, so it resists every strain. Its inverse is the compliance S, and one over the sum of S's upper left nine entries is the static bulk modulus under even pressure, 159.4 GPa.

#### Grüneisen parameters

The force constants were calculated again in each of the twelve strained cells. A mode with eigenvector e and angular frequency ω then has γᵢ = −⟨e|∂D/∂εᵢ|e⟩/(2ω²) = −∂ln ω/∂εᵢ, where D is the dynamical matrix, and its volume parameter is the mean of γ along x, y and z. The optical modes at Γ are these. Each tensor is given the relaxed structure's symmetry, since a supercell can have less. Modes within 0.005 THz share their mean.

| Mode | THz | Mostly | γ xx | γ yy | γ zz | γ volume |
| --- | --- | --- | --- | --- | --- | --- |
| 4 | 0.93 | Ga 84% | −5.04 | −11.10 | 27.76 | 3.87 |
| 5 | 1.65 | W 36% | 3.52 | −1.17 | 1.97 | 1.44 |
| 6 | 1.66 | Lu 54% | 1.22 | −0.94 | 0.18 | 0.15 |
| 7 | 1.84 | W 47% | 1.30 | 1.21 | 1.68 | 1.40 |
| 8 | 1.85 | Lu 54% | 1.30 | 1.21 | 1.68 | 1.40 |
| 9 | 1.97 | Ga 54% | 0.68 | 1.38 | 1.49 | 1.18 |
| 10 | 2.16 | Lu 78% | 0.30 | −0.22 | 4.21 | 1.43 |
| 11 | 2.18 | Ga 95% | 1.15 | 2.25 | −0.64 | 0.92 |
| 12 | 2.27 | Lu 81% | 2.04 | 1.26 | 4.23 | 2.51 |
| 13 | 2.30 | Lu 81% | 1.34 | 0.87 | 3.87 | 2.03 |
| 14 | 2.32 | Lu 77% | 0.61 | 1.58 | 4.35 | 2.18 |
| 15 | 2.36 | Lu 78% | 1.50 | 0.69 | 3.33 | 1.84 |
| 16 | 2.42 | Ga 96% | 1.36 | 1.44 | −0.06 | 0.91 |
| 17 | 2.51 | Lu 73% | 1.78 | 0.65 | 4.65 | 2.36 |
| 18 | 2.54 | Ga 98% | 0.55 | 0.54 | −0.51 | 0.19 |
| 19 | 2.69 | Lu 67% | 1.38 | 1.07 | 0.87 | 1.11 |
| 20 | 2.72 | Lu 46% | 1.84 | 0.84 | 1.83 | 1.50 |
| 21 | 2.74 | Lu 65% | 1.63 | −0.01 | 2.52 | 1.38 |
| 22 | 2.74 | W 75% | 1.63 | −0.01 | 2.52 | 1.38 |
| 23 | 2.84 | Lu 63% | 1.33 | 0.85 | 2.60 | 1.60 |
| 24 | 2.89 | Ga 41% | 1.76 | 2.20 | 2.30 | 2.09 |
| 25 | 2.89 | Lu 70% | 1.76 | 2.20 | 2.30 | 2.09 |
| 26 | 2.99 | Lu 62% | 2.73 | 1.09 | 2.19 | 2.00 |
| 27 | 3.01 | W 89% | 1.92 | 0.92 | 0.92 | 1.26 |
| 28 | 3.05 | Lu 57% | 2.84 | 2.08 | 1.18 | 2.03 |
| 29 | 3.09 | Lu 69% | 2.66 | 1.91 | 1.47 | 2.02 |
| 30 | 3.11 | Lu 77% | 2.19 | 1.58 | 1.30 | 1.69 |
| 31 | 3.15 | W 83% | 2.98 | 2.05 | −0.08 | 1.65 |
| 32 | 3.20 | Ga 61% | 3.72 | 1.11 | 0.88 | 1.91 |
| 33 | 3.25 | Ga 43% | 0.77 | 0.61 | 0.33 | 0.57 |
| 34 | 3.26 | W 74% | 2.50 | 2.01 | 0.52 | 1.67 |
| 35 | 3.35 | Lu 48% | 1.21 | 1.69 | 1.85 | 1.58 |
| 36 | 3.37 | Ga 52% | 1.27 | 1.57 | 1.77 | 1.53 |
| 37 | 3.43 | Lu 67% | 1.97 | 1.10 | 1.14 | 1.40 |
| 38 | 3.50 | Ga 70% | 2.60 | 1.50 | 1.31 | 1.80 |
| 39 | 3.62 | W 90% | 0.44 | 0.89 | 1.83 | 1.05 |
| 40 | 3.63 | Ga 57% | 1.82 | 1.30 | 1.46 | 1.53 |
| 41 | 3.71 | W 67% | 1.57 | 1.68 | 0.55 | 1.27 |
| 42 | 3.72 | W 90% | 0.96 | 2.71 | 1.59 | 1.75 |
| 43 | 3.83 | W 55% | 0.97 | 0.79 | 1.48 | 1.08 |
| 44 | 3.89 | W 67% | 1.29 | 1.85 | 0.99 | 1.38 |
| 45 | 3.91 | Lu 42% | 0.83 | 2.13 | 0.97 | 1.31 |
| 46 | 3.91 | W 44% | 0.83 | 2.13 | 0.97 | 1.31 |
| 47 | 3.93 | W 82% | 1.08 | 1.66 | 0.61 | 1.12 |
| 48 | 3.93 | W 82% | 1.08 | 1.66 | 0.61 | 1.12 |
| 49 | 3.95 | W 88% | 1.75 | 1.35 | 0.89 | 1.33 |
| 50 | 3.95 | W 57% | 1.04 | 2.18 | 1.48 | 1.57 |
| 51 | 3.96 | W 42% | 1.10 | 2.10 | 0.82 | 1.34 |
| 52 | 3.96 | W 89% | 1.10 | 2.10 | 0.82 | 1.34 |
| 53 | 3.97 | W 44% | 1.10 | 2.10 | 0.82 | 1.34 |
| 54 | 3.98 | Lu 55% | 0.17 | 1.20 | 1.20 | 0.86 |
| 55 | 3.98 | W 98% | 0.17 | 1.20 | 1.20 | 0.86 |
| 56 | 3.99 | W 83% | 1.56 | 2.11 | 0.84 | 1.50 |
| 57 | 3.99 | W 61% | 1.56 | 2.11 | 0.84 | 1.50 |
| 58 | 4.05 | W 87% | 0.39 | 0.85 | 1.75 | 1.00 |
| 59 | 4.07 | W 89% | 0.40 | 1.04 | 1.51 | 0.98 |
| 60 | 4.10 | W 54% | 0.98 | 0.86 | 0.61 | 0.82 |
| 61 | 4.12 | W 78% | 0.54 | 2.39 | 0.74 | 1.22 |
| 62 | 4.12 | W 73% | 0.54 | 2.39 | 0.74 | 1.22 |
| 63 | 4.16 | W 74% | 2.38 | 2.68 | 0.80 | 1.95 |
| 64 | 4.17 | W 68% | 1.61 | 1.64 | 1.23 | 1.49 |
| 65 | 4.19 | W 52% | 1.52 | 1.53 | 1.21 | 1.42 |
| 66 | 4.20 | W 94% | 1.24 | 1.71 | 1.22 | 1.39 |
| 67 | 4.21 | W 58% | 1.09 | 1.57 | 0.72 | 1.13 |
| 68 | 4.29 | W 80% | 1.03 | 1.55 | 1.19 | 1.26 |
| 69 | 4.29 | W 80% | 1.03 | 1.55 | 1.19 | 1.26 |
| 70 | 4.30 | W 79% | 1.55 | 1.33 | 1.45 | 1.44 |
| 71 | 4.31 | W 61% | 2.31 | 0.84 | 1.68 | 1.61 |
| 72 | 4.33 | W 91% | 0.53 | 1.97 | 0.73 | 1.07 |
| 73 | 4.40 | W 80% | 1.26 | 1.36 | 0.96 | 1.20 |
| 74 | 4.41 | W 80% | 1.30 | 1.34 | 0.96 | 1.20 |
| 75 | 4.44 | Ga 54% | 0.17 | 1.24 | 1.07 | 0.82 |
| 76 | 4.49 | W 52% | 1.51 | 1.49 | 2.14 | 1.71 |
| 77 | 4.54 | W 81% | 0.55 | 1.78 | 1.54 | 1.29 |
| 78 | 4.57 | W 70% | 1.84 | 1.30 | 0.85 | 1.33 |
| 79 | 4.59 | W 92% | 0.50 | 2.92 | 0.98 | 1.47 |
| 80 | 4.61 | W 92% | 0.45 | 2.89 | 0.96 | 1.43 |
| 81 | 4.64 | W 62% | 1.53 | 1.27 | 1.66 | 1.49 |
| 82 | 4.64 | W 69% | 1.62 | 1.54 | 1.50 | 1.55 |
| 83 | 4.65 | W 69% | 1.62 | 1.49 | 1.49 | 1.53 |
| 84 | 4.80 | W 97% | 2.38 | 1.45 | 0.50 | 1.45 |
| 85 | 4.85 | W 78% | 2.52 | 1.67 | 1.08 | 1.76 |
| 86 | 4.85 | W 78% | 2.52 | 1.67 | 1.08 | 1.76 |
| 87 | 4.87 | W 78% | 0.92 | 0.45 | 1.56 | 0.98 |
| 88 | 4.91 | W 75% | 2.35 | 1.40 | 1.63 | 1.79 |
| 89 | 5.01 | W 85% | 1.76 | 1.93 | 1.10 | 1.60 |
| 90 | 5.03 | W 55% | 1.44 | 1.39 | 2.54 | 1.79 |
| 91 | 5.04 | W 79% | 2.77 | 2.55 | 0.70 | 2.01 |
| 92 | 5.23 | W 91% | 1.65 | 1.26 | 1.54 | 1.48 |
| 93 | 5.23 | W 63% | 1.65 | 1.26 | 1.54 | 1.48 |
| 94 | 5.28 | W 96% | 1.84 | 2.42 | 0.83 | 1.70 |
| 95 | 5.28 | W 96% | 1.85 | 2.36 | 0.88 | 1.70 |
| 96 | 5.31 | W 99% | 2.44 | 1.14 | 0.54 | 1.37 |
| 97 | 5.45 | Ga 48% | 2.10 | 0.86 | 0.73 | 1.23 |
| 98 | 5.48 | W 61% | 1.90 | 1.90 | 2.04 | 1.95 |
| 99 | 5.48 | W 63% | 1.90 | 1.90 | 2.04 | 1.95 |
| 100 | 5.58 | W 93% | 1.92 | 1.69 | 1.10 | 1.57 |
| 101 | 5.58 | W 93% | 1.92 | 1.69 | 1.10 | 1.57 |
| 102 | 5.65 | Ga 66% | 2.25 | 0.97 | 1.12 | 1.45 |
| 103 | 5.67 | Ga 76% | 2.51 | 0.64 | 1.14 | 1.43 |
| 104 | 5.70 | Ga 59% | 2.10 | 0.97 | 1.24 | 1.44 |
| 105 | 5.70 | Ga 68% | 2.10 | 0.97 | 1.24 | 1.44 |
| 106 | 5.75 | Ga 59% | 2.07 | 0.89 | 1.28 | 1.41 |
| 107 | 5.77 | W 67% | 1.18 | 1.41 | 1.76 | 1.45 |
| 108 | 5.77 | W 69% | 1.18 | 1.41 | 1.76 | 1.45 |
| 109 | 5.81 | W 76% | 1.96 | 0.80 | 1.19 | 1.31 |
| 110 | 5.85 | W 89% | 1.72 | 1.80 | 0.87 | 1.46 |
| 111 | 5.86 | W 94% | 1.72 | 1.80 | 0.87 | 1.46 |
| 112 | 5.89 | W 60% | 1.92 | 0.62 | 1.05 | 1.20 |
| 113 | 5.93 | Ga 59% | 1.80 | 1.46 | 2.35 | 1.87 |
| 114 | 5.96 | Ga 57% | 2.41 | 1.11 | 1.20 | 1.57 |
| 115 | 5.98 | W 97% | 1.39 | 0.60 | 1.16 | 1.05 |
| 116 | 6.02 | W 48% | 2.14 | 1.34 | 1.53 | 1.67 |
| 117 | 6.03 | W 68% | 1.56 | 1.84 | 1.01 | 1.47 |
| 118 | 6.04 | Ga 69% | 1.67 | 1.03 | 1.45 | 1.39 |
| 119 | 6.04 | W 50% | 1.67 | 1.03 | 1.45 | 1.39 |
| 120 | 6.06 | Ga 65% | 1.14 | 0.77 | 1.69 | 1.20 |
| 121 | 6.10 | Ga 70% | 1.30 | 0.68 | 1.70 | 1.23 |
| 122 | 6.15 | Ga 65% | 1.22 | 0.77 | 1.67 | 1.22 |
| 123 | 6.26 | Ga 63% | 2.00 | 1.65 | 2.54 | 2.07 |
| 124 | 6.28 | Ga 67% | 1.93 | 1.47 | 2.39 | 1.93 |
| 125 | 6.35 | W 86% | 0.49 | 1.12 | 2.23 | 1.28 |
| 126 | 6.42 | Ga 66% | 2.44 | 0.90 | 1.97 | 1.77 |
| 127 | 6.58 | Ga 79% | 2.55 | 1.19 | 2.35 | 2.03 |
| 128 | 6.64 | W 98% | 2.34 | 1.11 | 1.00 | 1.48 |
| 129 | 6.71 | W 71% | 1.07 | 1.04 | 1.97 | 1.36 |
| 130 | 6.74 | Ga 61% | 1.01 | 1.11 | 1.58 | 1.23 |
| 131 | 6.78 | Ga 63% | 0.97 | 1.07 | 1.59 | 1.21 |
| 132 | 6.84 | W 49% | 1.05 | 1.27 | 1.61 | 1.31 |
| 133 | 6.87 | W 50% | 1.01 | 1.26 | 1.59 | 1.29 |
| 134 | 7.07 | Ga 96% | 3.13 | 1.19 | 2.52 | 2.28 |
| 135 | 7.12 | Ga 96% | 3.14 | 1.08 | 2.59 | 2.27 |
| 136 | 7.31 | Ga 98% | 3.31 | 1.16 | 2.69 | 2.39 |
| 137 | 8.25 | Ga 84% | 1.15 | 1.45 | 3.13 | 1.91 |
| 138 | 8.28 | Ga 84% | 1.28 | 1.48 | 3.06 | 1.94 |
| 139 | 8.30 | Ga 86% | 1.23 | 1.45 | 3.09 | 1.92 |
| 140 | 8.30 | Ga 84% | 1.23 | 1.45 | 3.09 | 1.92 |
| 141 | 8.34 | Ga 85% | 1.30 | 1.42 | 3.07 | 1.93 |
| 142 | 8.36 | Ga 84% | 1.27 | 1.43 | 3.05 | 1.92 |
| 143 | 8.37 | Ga 85% | 1.30 | 1.42 | 3.14 | 1.95 |
| 144 | 8.41 | Ga 85% | 1.29 | 1.37 | 3.10 | 1.92 |

Over the whole mesh, with the branches numbered by frequency at each wave vector:

| Branch | Range (THz) | Mean γ | Its standard deviation | Heat capacity at 300 K (k) | Mostly |
| --- | --- | --- | --- | --- | --- |
| 1 | 0.27 to 1.65 | 3.11 | 2.40 | 0.997 | Ga 55% |
| 2 | 0.30 to 1.82 | 2.92 | 2.04 | 0.996 | W 42% |
| 3 | 0.49 to 1.95 | 2.15 | 1.69 | 0.995 | Ga 41% |
| 4 | 0.95 to 2.01 | 1.90 | 1.11 | 0.994 | Lu 36% |
| 5 | 1.23 to 2.07 | 1.37 | 0.67 | 0.993 | Lu 43% |
| 6 | 1.38 to 2.11 | 1.45 | 0.58 | 0.992 | Lu 42% |
| 7 | 1.69 to 2.14 | 1.47 | 0.42 | 0.992 | Lu 46% |
| 8 | 1.86 to 2.16 | 1.57 | 0.41 | 0.991 | Lu 48% |
| 9 | 1.97 to 2.22 | 1.65 | 0.46 | 0.990 | Lu 50% |
| 10 | 1.99 to 2.25 | 1.77 | 0.53 | 0.990 | Lu 52% |
| 11 | 2.01 to 2.28 | 1.54 | 0.38 | 0.990 | Lu 53% |
| 12 | 2.08 to 2.32 | 1.67 | 0.47 | 0.989 | Lu 55% |
| 13 | 2.10 to 2.36 | 1.66 | 0.42 | 0.989 | Lu 56% |
| 14 | 2.16 to 2.38 | 1.68 | 0.43 | 0.989 | Lu 54% |
| 15 | 2.23 to 2.41 | 1.64 | 0.38 | 0.988 | Lu 50% |
| 16 | 2.27 to 2.46 | 1.69 | 0.35 | 0.988 | Lu 46% |
| 17 | 2.30 to 2.54 | 1.68 | 0.43 | 0.987 | Lu 44% |
| 18 | 2.41 to 2.61 | 1.75 | 0.41 | 0.987 | Lu 48% |
| 19 | 2.45 to 2.63 | 1.66 | 0.45 | 0.986 | Lu 49% |
| 20 | 2.51 to 2.71 | 1.71 | 0.37 | 0.986 | Lu 50% |
| 21 | 2.54 to 2.76 | 1.62 | 0.44 | 0.985 | Lu 47% |
| 22 | 2.58 to 2.81 | 1.63 | 0.39 | 0.985 | Lu 47% |
| 23 | 2.62 to 2.86 | 1.57 | 0.38 | 0.984 | Lu 44% |
| 24 | 2.67 to 2.99 | 1.52 | 0.31 | 0.983 | W 41% |
| 25 | 2.72 to 3.04 | 1.43 | 0.39 | 0.982 | W 41% |
| 26 | 2.84 to 3.06 | 1.27 | 0.59 | 0.982 | W 39% |
| 27 | 2.91 to 3.10 | 1.43 | 0.38 | 0.981 | W 43% |
| 28 | 2.99 to 3.15 | 1.30 | 0.55 | 0.980 | W 40% |
| 29 | 3.01 to 3.19 | 1.49 | 0.41 | 0.980 | W 39% |
| 30 | 3.09 to 3.25 | 1.55 | 0.22 | 0.979 | W 38% |
| 31 | 3.13 to 3.30 | 1.52 | 0.23 | 0.978 | W 41% |
| 32 | 3.19 to 3.36 | 1.48 | 0.27 | 0.977 | W 40% |
| 33 | 3.24 to 3.39 | 1.41 | 0.20 | 0.977 | W 46% |
| 34 | 3.25 to 3.48 | 1.39 | 0.19 | 0.976 | W 47% |
| 35 | 3.29 to 3.52 | 1.44 | 0.20 | 0.976 | W 44% |
| 36 | 3.33 to 3.54 | 1.47 | 0.18 | 0.975 | W 41% |
| 37 | 3.35 to 3.58 | 1.48 | 0.16 | 0.975 | W 41% |
| 38 | 3.39 to 3.64 | 1.48 | 0.16 | 0.974 | W 47% |
| 39 | 3.45 to 3.69 | 1.41 | 0.13 | 0.973 | W 46% |
| 40 | 3.48 to 3.72 | 1.38 | 0.15 | 0.973 | W 47% |
| 41 | 3.54 to 3.76 | 1.39 | 0.15 | 0.972 | W 45% |
| 42 | 3.56 to 3.78 | 1.42 | 0.16 | 0.972 | W 48% |
| 43 | 3.61 to 3.85 | 1.41 | 0.17 | 0.971 | W 49% |
| 44 | 3.63 to 3.85 | 1.41 | 0.16 | 0.971 | W 49% |
| 45 | 3.67 to 3.87 | 1.40 | 0.17 | 0.970 | W 55% |
| 46 | 3.72 to 3.89 | 1.43 | 0.13 | 0.970 | W 53% |
| 47 | 3.76 to 3.90 | 1.38 | 0.16 | 0.969 | W 59% |
| 48 | 3.78 to 3.92 | 1.38 | 0.16 | 0.969 | W 58% |
| 49 | 3.81 to 3.94 | 1.37 | 0.16 | 0.969 | W 61% |
| 50 | 3.84 to 3.97 | 1.38 | 0.16 | 0.968 | W 63% |
| 51 | 3.88 to 3.99 | 1.38 | 0.14 | 0.968 | W 63% |
| 52 | 3.91 to 4.00 | 1.37 | 0.19 | 0.967 | W 64% |
| 53 | 3.93 to 4.03 | 1.34 | 0.20 | 0.967 | W 63% |
| 54 | 3.95 to 4.05 | 1.36 | 0.21 | 0.967 | W 63% |
| 55 | 3.97 to 4.10 | 1.37 | 0.30 | 0.966 | W 64% |
| 56 | 3.99 to 4.13 | 1.29 | 0.28 | 0.966 | W 67% |
| 57 | 4.00 to 4.14 | 1.26 | 0.22 | 0.965 | W 69% |
| 58 | 4.05 to 4.20 | 1.21 | 0.23 | 0.965 | W 70% |
| 59 | 4.07 to 4.22 | 1.20 | 0.24 | 0.964 | W 73% |
| 60 | 4.08 to 4.24 | 1.22 | 0.19 | 0.964 | W 70% |
| 61 | 4.10 to 4.26 | 1.21 | 0.24 | 0.964 | W 67% |
| 62 | 4.13 to 4.27 | 1.26 | 0.22 | 0.963 | W 69% |
| 63 | 4.15 to 4.30 | 1.25 | 0.19 | 0.963 | W 71% |
| 64 | 4.17 to 4.31 | 1.30 | 0.20 | 0.963 | W 73% |
| 65 | 4.18 to 4.33 | 1.27 | 0.25 | 0.962 | W 73% |
| 66 | 4.19 to 4.34 | 1.29 | 0.23 | 0.962 | W 72% |
| 67 | 4.20 to 4.36 | 1.25 | 0.20 | 0.962 | W 74% |
| 68 | 4.23 to 4.39 | 1.24 | 0.19 | 0.961 | W 73% |
| 69 | 4.26 to 4.40 | 1.26 | 0.17 | 0.961 | W 71% |
| 70 | 4.29 to 4.43 | 1.20 | 0.19 | 0.960 | W 67% |
| 71 | 4.32 to 4.45 | 1.27 | 0.18 | 0.960 | W 67% |
| 72 | 4.34 to 4.48 | 1.28 | 0.16 | 0.960 | W 65% |
| 73 | 4.37 to 4.53 | 1.31 | 0.18 | 0.959 | W 70% |
| 74 | 4.40 to 4.55 | 1.35 | 0.17 | 0.958 | W 71% |
| 75 | 4.44 to 4.57 | 1.32 | 0.15 | 0.958 | W 73% |
| 76 | 4.48 to 4.60 | 1.38 | 0.16 | 0.957 | W 76% |
| 77 | 4.49 to 4.64 | 1.38 | 0.20 | 0.957 | W 81% |
| 78 | 4.52 to 4.66 | 1.37 | 0.19 | 0.956 | W 81% |
| 79 | 4.54 to 4.70 | 1.45 | 0.18 | 0.956 | W 82% |
| 80 | 4.58 to 4.72 | 1.48 | 0.16 | 0.955 | W 81% |
| 81 | 4.60 to 4.78 | 1.45 | 0.22 | 0.955 | W 82% |
| 82 | 4.64 to 4.80 | 1.44 | 0.22 | 0.954 | W 80% |
| 83 | 4.65 to 4.82 | 1.45 | 0.20 | 0.953 | W 81% |
| 84 | 4.67 to 4.86 | 1.49 | 0.18 | 0.953 | W 81% |
| 85 | 4.71 to 4.87 | 1.54 | 0.15 | 0.952 | W 80% |
| 86 | 4.75 to 4.91 | 1.59 | 0.21 | 0.952 | W 77% |
| 87 | 4.77 to 4.97 | 1.67 | 0.17 | 0.951 | W 74% |
| 88 | 4.80 to 5.02 | 1.67 | 0.19 | 0.950 | W 76% |
| 89 | 4.84 to 5.03 | 1.70 | 0.18 | 0.950 | W 75% |
| 90 | 4.86 to 5.12 | 1.70 | 0.23 | 0.949 | W 73% |
| 91 | 4.92 to 5.16 | 1.67 | 0.25 | 0.948 | W 73% |
| 92 | 4.96 to 5.20 | 1.74 | 0.26 | 0.947 | W 78% |
| 93 | 5.00 to 5.26 | 1.74 | 0.25 | 0.946 | W 80% |
| 94 | 5.02 to 5.29 | 1.62 | 0.28 | 0.945 | W 79% |
| 95 | 5.03 to 5.35 | 1.64 | 0.26 | 0.945 | W 75% |
| 96 | 5.08 to 5.39 | 1.62 | 0.28 | 0.944 | W 73% |
| 97 | 5.17 to 5.45 | 1.52 | 0.18 | 0.942 | W 72% |
| 98 | 5.23 to 5.49 | 1.47 | 0.17 | 0.940 | W 71% |
| 99 | 5.30 to 5.56 | 1.46 | 0.15 | 0.939 | W 67% |
| 100 | 5.42 to 5.59 | 1.46 | 0.12 | 0.938 | W 64% |
| 101 | 5.49 to 5.63 | 1.46 | 0.09 | 0.936 | W 50% |
| 102 | 5.54 to 5.69 | 1.44 | 0.10 | 0.936 | W 49% |
| 103 | 5.58 to 5.70 | 1.47 | 0.10 | 0.935 | W 56% |
| 104 | 5.59 to 5.73 | 1.49 | 0.10 | 0.934 | W 56% |
| 105 | 5.60 to 5.75 | 1.44 | 0.10 | 0.934 | W 49% |
| 106 | 5.65 to 5.79 | 1.45 | 0.12 | 0.933 | W 46% |
| 107 | 5.69 to 5.80 | 1.42 | 0.10 | 0.932 | Ga 48% |
| 108 | 5.71 to 5.82 | 1.45 | 0.10 | 0.932 | Ga 46% |
| 109 | 5.75 to 5.84 | 1.42 | 0.09 | 0.931 | W 47% |
| 110 | 5.79 to 5.88 | 1.43 | 0.12 | 0.930 | W 55% |
| 111 | 5.81 to 5.92 | 1.46 | 0.13 | 0.930 | W 56% |
| 112 | 5.85 to 5.93 | 1.42 | 0.15 | 0.929 | W 57% |
| 113 | 5.88 to 5.99 | 1.40 | 0.15 | 0.928 | W 59% |
| 114 | 5.90 to 6.00 | 1.43 | 0.16 | 0.928 | W 56% |
| 115 | 5.93 to 6.03 | 1.50 | 0.21 | 0.927 | W 60% |
| 116 | 5.95 to 6.05 | 1.52 | 0.18 | 0.926 | W 55% |
| 117 | 5.99 to 6.09 | 1.47 | 0.19 | 0.926 | Ga 50% |
| 118 | 6.04 to 6.10 | 1.51 | 0.17 | 0.925 | Ga 49% |
| 119 | 6.06 to 6.15 | 1.48 | 0.15 | 0.924 | W 52% |
| 120 | 6.07 to 6.17 | 1.46 | 0.13 | 0.924 | W 50% |
| 121 | 6.10 to 6.26 | 1.50 | 0.19 | 0.923 | Ga 49% |
| 122 | 6.12 to 6.27 | 1.53 | 0.20 | 0.922 | W 49% |
| 123 | 6.16 to 6.40 | 1.57 | 0.22 | 0.920 | Ga 51% |
| 124 | 6.22 to 6.52 | 1.67 | 0.29 | 0.918 | W 50% |
| 125 | 6.31 to 6.58 | 1.49 | 0.30 | 0.916 | W 50% |
| 126 | 6.38 to 6.61 | 1.47 | 0.25 | 0.914 | W 58% |
| 127 | 6.49 to 6.63 | 1.47 | 0.25 | 0.913 | W 63% |
| 128 | 6.55 to 6.68 | 1.40 | 0.26 | 0.911 | W 63% |
| 129 | 6.61 to 6.74 | 1.34 | 0.24 | 0.910 | Ga 54% |
| 130 | 6.63 to 6.78 | 1.30 | 0.13 | 0.909 | Ga 55% |
| 131 | 6.65 to 6.81 | 1.34 | 0.23 | 0.909 | Ga 58% |
| 132 | 6.71 to 6.88 | 1.56 | 0.36 | 0.907 | Ga 65% |
| 133 | 6.71 to 6.96 | 1.49 | 0.28 | 0.905 | Ga 55% |
| 134 | 6.90 to 7.10 | 2.21 | 0.16 | 0.902 | Ga 91% |
| 135 | 7.12 to 7.21 | 2.34 | 0.04 | 0.897 | Ga 97% |
| 136 | 7.20 to 7.31 | 2.39 | 0.03 | 0.895 | Ga 98% |
| 137 | 8.23 to 8.28 | 1.94 | 0.02 | 0.867 | Ga 85% |
| 138 | 8.24 to 8.29 | 1.94 | 0.01 | 0.866 | Ga 85% |
| 139 | 8.27 to 8.30 | 1.94 | 0.01 | 0.866 | Ga 85% |
| 140 | 8.28 to 8.32 | 1.93 | 0.01 | 0.865 | Ga 85% |
| 141 | 8.31 to 8.35 | 1.95 | 0.01 | 0.864 | Ga 86% |
| 142 | 8.32 to 8.36 | 1.94 | 0.02 | 0.864 | Ga 85% |
| 143 | 8.34 to 8.38 | 1.94 | 0.02 | 0.864 | Ga 86% |
| 144 | 8.36 to 8.41 | 1.93 | 0.01 | 0.863 | Ga 86% |

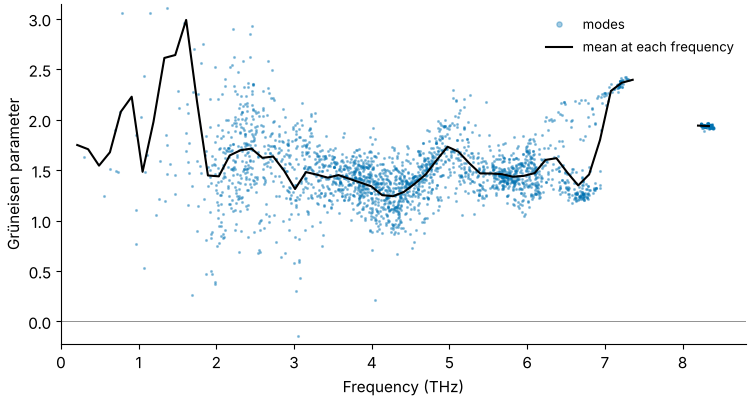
The volume Grüneisen parameters of 2,500 modes of S4 picked at random from the mesh, of which 24 lie outside the plot. A positive one softens as the crystal swells. Modes with a negative one hold 0.2% of the heat capacity at 300 K.

#### Expansion to first order

Warming at a fixed cell builds up a thermal pressure, positive in compression, whose slope with temperature is Σ c·γᵢ/V over the modes, where c is a mode's heat capacity. Letting the cell yield turns that into α = S·Σ c·γ/V. At 300 K, Cv = 2.8538 k per atom and V = 17.234 Å³ per atom, so Cv/V = 2.2863 MPa/K.

| Direction | γ, weighted by heat capacity | Thermal pressure's slope (MPa/K) | α (10⁻⁶/K) |
| --- | --- | --- | --- |
| xx | 1.523 | 3.481 | 6.51 |
| yy | 1.426 | 3.261 | 5.99 |
| zz | 1.642 | 3.755 | 9.48 |
| yz | 0.000 | 0.000 | 0.00 |
| xz | −0.144 | −0.330 | −3.58 |
| xy | 0.000 | 0.000 | 0.00 |

The first three add up to a volume coefficient of 22.0×10⁻⁶/K, and the shears are engineering strains. The tensor's principal values are 5.7, 6.0, 10.3×10⁻⁶/K. Zero-point motion alone swells the static cell by 0.26% in volume. The heat capacity at constant pressure adds T·V·α·C·α, which is 0.0296 k per atom at 300 K.

| T (K) | γ = αBV/Cv | α along a (10⁻⁶/K) | along b | along c | α volume | Volume over the static one (%) | Cp (J/(K mol of atoms)) |
| --- | --- | --- | --- | --- | --- | --- | --- |
| 30 | 1.704 | 0.62 | 0.17 | 2.58 | 2.71 | 0.258 | 2.633 |
| 40 | 1.613 | 1.21 | 0.88 | 3.60 | 4.92 | 0.262 | 5.052 |
| 50 | 1.569 | 1.86 | 1.68 | 4.52 | 7.23 | 0.268 | 7.632 |
| 75 | 1.535 | 3.39 | 3.32 | 6.38 | 12.18 | 0.293 | 13.158 |
| 100 | 1.529 | 4.46 | 4.31 | 7.67 | 15.53 | 0.328 | 16.848 |
| 125 | 1.529 | 5.15 | 4.90 | 8.53 | 17.67 | 0.370 | 19.199 |
| 150 | 1.530 | 5.59 | 5.27 | 9.10 | 19.07 | 0.416 | 20.730 |
| 200 | 1.531 | 6.10 | 5.67 | 9.77 | 20.68 | 0.515 | 22.493 |
| 250 | 1.532 | 6.36 | 5.88 | 10.12 | 21.51 | 0.621 | 23.421 |
| 300 | 1.533 | 6.51 | 5.99 | 10.32 | 21.98 | 0.730 | 23.973 |
| 350 | 1.534 | 6.61 | 6.06 | 10.45 | 22.28 | 0.841 | 24.334 |
| 400 | 1.534 | 6.67 | 6.11 | 10.53 | 22.48 | 0.953 | 24.589 |
| 450 | 1.534 | 6.71 | 6.14 | 10.59 | 22.61 | 1.065 | 24.780 |
| 500 | 1.534 | 6.74 | 6.16 | 10.63 | 22.71 | 1.179 | 24.930 |
| 600 | 1.535 | 6.78 | 6.19 | 10.69 | 22.84 | 1.406 | 25.160 |
| 700 | 1.535 | 6.81 | 6.21 | 10.72 | 22.92 | 1.635 | 25.335 |
| 800 | 1.535 | 6.82 | 6.22 | 10.75 | 22.97 | 1.865 | 25.481 |
| 900 | 1.535 | 6.83 | 6.23 | 10.76 | 23.00 | 2.095 | 25.610 |
| 1000 | 1.535 | 6.84 | 6.24 | 10.77 | 23.03 | 2.325 | 25.728 |

Under 30 K the mesh is too coarse for the few modes that count.

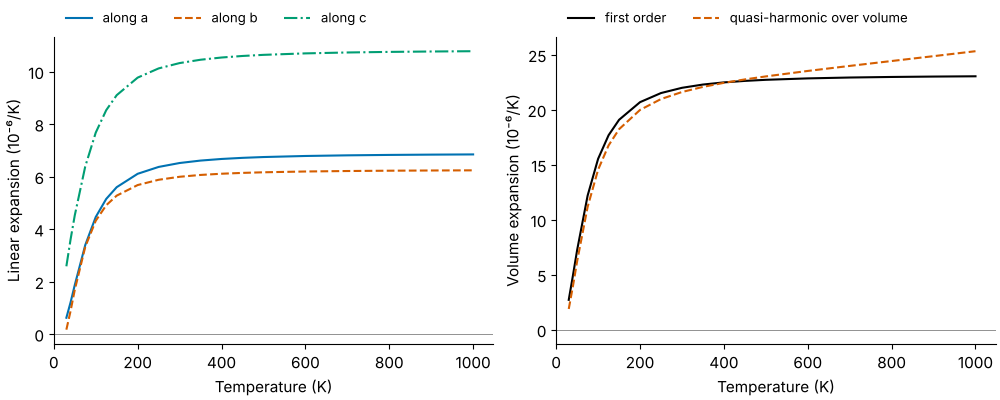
The coefficients of thermal expansion of S4, along the conventional cell's axes to first order (left) and of its volume (right). The quasi-harmonic curve ends where its least free energy leaves the volumes in the fit, or at 1,000 K.

#### The quasi-harmonic approximation over volume

At each of these volumes the cell's shape and the atoms were relaxed in the static potential, and the phonons were calculated again. Energies are in meV per atom, the static one being measured from the static minimum.

| Change (%) | Volume (Å³/atom) | Static energy | Static pressure (GPa) | Lowest mode (THz) | Mean (THz) | Phonons' free energy at 0 K | 300 K | 600 K | 900 K | In the fit |
| --- | --- | --- | --- | --- | --- | --- | --- | --- | --- | --- |
| −3.5 | 16.631 | 11.34 | 6.242 | 0.28 | 4.849 | 30.08 | −23.53 | −157.85 | −332.03 | yes |
| −2.0 | 16.889 | 3.59 | 3.406 | 0.27 | 4.738 | 29.39 | −25.28 | −161.20 | −337.02 | yes |
| −1.0 | 17.061 | 0.88 | 1.652 | 0.27 | 4.667 | 28.95 | −26.45 | −163.44 | −340.35 | yes |
| 0.0 | 17.234 | 0.00 | 0.000 | 0.27 | 4.593 | 28.49 | −27.79 | −166.03 | −344.20 | yes |
| 1.0 | 17.406 | 0.83 | −1.541 | 0.26 | 4.527 | 28.09 | −28.83 | −168.03 | −347.18 | yes |
| 2.0 | 17.578 | 3.28 | −2.994 | 0.26 | 4.459 | 27.66 | −30.03 | −170.34 | −350.63 | yes |
| 3.5 | 17.837 | 9.76 | −5.008 | 0.26 | 4.360 | 27.05 | −31.81 | −173.78 | −355.75 | yes |
| 5.0 | 18.095 | 19.34 | −6.827 | 0.25 | 4.263 | 26.44 | −33.63 | −177.29 | −360.97 | yes |
| 7.0 | 18.440 | 36.38 | −8.968 | 0.24 | 4.139 | 25.68 | −36.01 | −181.90 | −367.85 | yes |
| 9.5 | 18.871 | 63.62 | −11.207 | 0.23 | 3.988 | 24.74 | −39.07 | −187.86 | −376.74 | yes |

The static energy is fitted by a third-order Birch–Murnaghan curve, which gives the calculated pressures within 0.06 GPa, and the phonons' free energy by a parabola, which misses it at 300 K by at most 0.121 meV per atom. Their sum F is least at the equilibrium volume. There B = V·∂²F/∂V², α = (∂s/∂V)/B with s the entropy, and Cp = Cv + T·V·B·α².

| T (K) | Volume (Å³/atom) | B (GPa) | α volume (10⁻⁶/K) | The same to first order | Cp (J/(K mol of atoms)) |
| --- | --- | --- | --- | --- | --- |
| 0 | 17.2769 | 158.3 | 0.0 | 0.0 | 0.000 |
| 50 | 17.2780 | 158.2 | 6.2 | 7.2 | 7.665 |
| 75 | 17.2819 | 157.8 | 11.2 | 12.2 | 13.204 |
| 100 | 17.2875 | 157.4 | 14.5 | 15.5 | 16.892 |
| 125 | 17.2942 | 157.0 | 16.7 | 17.7 | 19.236 |
| 150 | 17.3021 | 156.5 | 18.2 | 19.1 | 20.760 |
| 200 | 17.3183 | 155.5 | 20.0 | 20.7 | 22.511 |
| 250 | 17.3362 | 154.5 | 21.0 | 21.5 | 23.431 |
| 300 | 17.3547 | 153.4 | 21.6 | 22.0 | 23.977 |
| 350 | 17.3738 | 152.4 | 22.1 | 22.3 | 24.333 |
| 400 | 17.3934 | 151.3 | 22.4 | 22.5 | 24.585 |
| 450 | 17.4130 | 150.3 | 22.7 | 22.6 | 24.774 |
| 500 | 17.4326 | 149.2 | 23.0 | 22.7 | 24.924 |
| 600 | 17.4734 | 147.1 | 23.5 | 22.8 | 25.156 |
| 700 | 17.5149 | 144.9 | 24.0 | 22.9 | 25.338 |
| 800 | 17.5575 | 142.8 | 24.4 | 23.0 | 25.496 |
| 900 | 17.6006 | 140.6 | 24.9 | 23.0 | 25.641 |
| 1000 | 17.6448 | 138.4 | 25.3 | 23.0 | 25.780 |

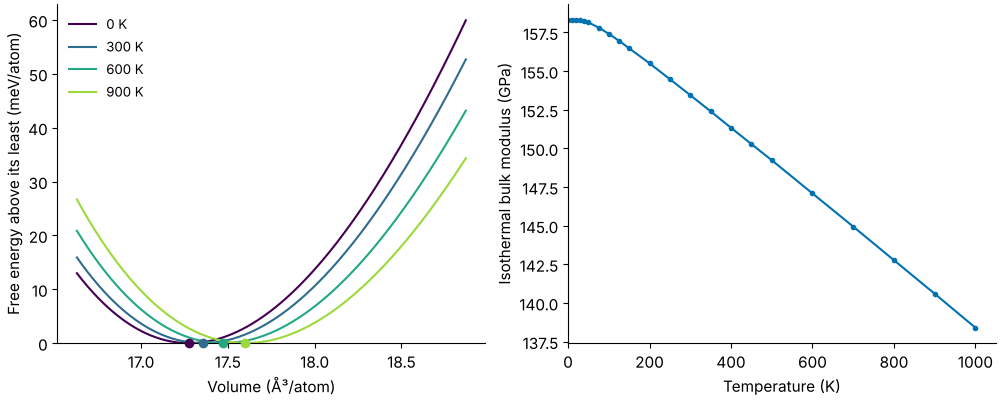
The fitted quasi-harmonic free energy of S4 against volume, each curve measured from its own lowest value, with a dot on each minimum that lies inside the range (left). The bulk modulus is the curvature at the minimum (right).

#### Error bars

The first-order calculation was repeated with a supercell of 1008 atoms, a mesh of 8×6×4 and strains of ±1.0%. Its lowest mode is 0.31 THz. At 300 K the two runs give the following.

| Run | α along a (10⁻⁶/K) | along b | along c | α volume | γ = αBV/Cv | Static B (GPa) | Cp (J/(K mol of atoms)) | Entropy (J/(K mol of atoms)) |
| --- | --- | --- | --- | --- | --- | --- | --- | --- |
| Main | 6.51 | 5.99 | 10.32 | 21.98 | 1.53 | 159.45 | 23.97 | 35.13 |
| Repeated | 5.69 | 7.30 | 6.98 | 20.92 | 1.46 | 159.66 | 23.95 | 35.13 |

The fit over volume was repeated without an outer volume.

| Fit | B (GPa) | α volume (10⁻⁶/K) |
| --- | --- | --- |
| All volumes | 153.44 | 21.60 |
| Without the smallest | 153.98 | 21.50 |
| Without the largest | 153.52 | 21.60 |

The potential was tested against r²SCAN+rVV10 in a cell of 48 atoms of S4, at rest and with every atom moved at random by about 0.06 Å along each axis, one way and then the opposite way. The part of the forces that changes sign is harmonic, and the part that keeps its sign is anharmonic.

| Part | DFT's rms force (eV/Å) | The potential's over DFT's, by least squares | Rms miss |
| --- | --- | --- | --- |
| Harmonic | 0.9291 | 0.98 | 4% |
| Anharmonic | 0.1057 | 0.99 | 10% |

Scaling each set of constants to match DFT gives a further row. The expansion goes as the cubic constants over the square of the harmonic ones, γ as their plain ratio, B as the harmonic ones, and the entropy as −1.5R times their logarithm.

| Value | Source | Arithmetic | Change |
| --- | --- | --- | --- |
| Volume expansion, first order (10⁻⁶/K) | supercell, mesh and strain | 20.92 − 21.98 | −1.06 |
| Volume expansion, first order (10⁻⁶/K) | the two theories | 21.60 − 21.98 | −0.38 |
| Volume expansion, first order (10⁻⁶/K) | the potential against DFT | 21.98 × (0.98²/0.99 − 1) | −0.66 |
| Volume expansion, quasi-harmonic over volume (10⁻⁶/K) | the two theories | 21.98 − 21.60 | 0.38 |
| Volume expansion, quasi-harmonic over volume (10⁻⁶/K) | the fit's range | 21.50 − 21.60 | −0.10 |
| Volume expansion, quasi-harmonic over volume (10⁻⁶/K) | the potential against DFT | 21.60 × (0.98²/0.99 − 1) | −0.65 |
| Grüneisen parameter, αBV/Cv | supercell, mesh and strain | 1.46 − 1.53 | −0.07 |
| Grüneisen parameter, αBV/Cv | the two theories | −0.38 × 0.0697, which is BV/Cv in 10⁶ K | −0.03 |
| Grüneisen parameter, αBV/Cv | the potential against DFT | 1.53 × (0.98/0.99 − 1) | −0.02 |
| Cp (J/(K mol of atoms)) | supercell, mesh and strain | 23.95 − 23.97 | −0.02 |
| Cp (J/(K mol of atoms)) | the expansion's bar | 2 × 1.31/21.98 × 0.25, which is Cp − Cv | 0.03 |
| Vibrational entropy (J/(K mol of atoms)) | supercell, mesh and strain | 35.13 − 35.13 | 0.00 |
| Vibrational entropy (J/(K mol of atoms)) | the potential against DFT | 1.5R × ln 0.98 | −0.25 |
| Static bulk modulus (GPa) | supercell, mesh and strain | 159.66 − 159.45 | 0.21 |
| Static bulk modulus (GPa) | the potential against DFT | 159.45 × (1/0.98 − 1) | 3.25 |
| Bulk modulus, quasi-harmonic over volume (GPa) | the fit's range | 153.98 − 153.44 | 0.54 |
| Bulk modulus, quasi-harmonic over volume (GPa) | the potential against DFT | 153.44 × (1/0.98 − 1) | 3.13 |

A value's bar is the root of the sum of the squares of its changes, and at least one in the last place that is printed.

### The polymorph's values

| At 300 K | Value | Error bar | The bar covers |
| --- | --- | --- | --- |
| Volume expansion, first order (10⁻⁶/K) | 22.0 | ±1.3 | supercell, mesh and strain; the two theories; the potential against DFT |
| Volume expansion, quasi-harmonic over volume (10⁻⁶/K) | 21.6 | ±0.8 | the two theories; the fit's range; the potential against DFT |
| Grüneisen parameter, αBV/Cv | 1.53 | ±0.08 | supercell, mesh and strain; the two theories; the potential against DFT |
| Cp (J/(K mol of atoms)) | 23.97 | ±0.04 | supercell, mesh and strain; the expansion's bar |
| Vibrational entropy (J/(K mol of atoms)) | 35.13 | ±0.25 | supercell, mesh and strain; the potential against DFT |
| Static bulk modulus (GPa) | 159.4 | ±3.3 | supercell, mesh and strain; the potential against DFT |
| Bulk modulus, quasi-harmonic over volume (GPa) | 153.4 | ±3.2 | the fit's range; the potential against DFT |
| Cp (J/(g K)) | 0.166 | ±0.001 | supercell, mesh and strain; the expansion's bar |
| Debye temperature of the hot limit, from the mean square frequency (K) | 303 | not calculated | nothing |

The linear expansion of S4 at 300 K, to first order and in 10⁻⁶/K, is:

| Run | Along a | Along b | Along c | Least principal value | Middle | Greatest |
| --- | --- | --- | --- | --- | --- | --- |
| Main | 6.5 | 6.0 | 10.3 | 5.7 | 6.0 | 10.3 |
| Repeated with other settings | 5.7 | 7.3 | 7.0 | 5.5 | 7.3 | 8.2 |

No bar covers anharmonicity beyond the quasi-harmonic level or the functional's error. The test against DFT enters only as overall ratios of the forces in a fixed cell, and strains nothing, so the potential's error can be far over these bars, most of all in the bulk modulus. The two runs' linear values differ by over half of their range, so the anisotropy isn't resolved. Values above room temperature assume that the phase survives. The electrons' heat capacity is left out.

## Inelastic neutron scattering of polymorph S4

The phonons here are calculated in the learned interatomic potential that was used for the structure search.

A neutron that creates a phonon loses that phonon's energy, so the scattering at each momentum transfer Q maps the spectrum. For one mode of angular frequency ω and eigenvector e, the strength is |Σ b·exp(−Q·U·Q/2)·(Q·e)/√m|²·(n + 1)·ħ/(2ω). Σ runs over the primitive cell's N atoms, b is the natural element's coherent scattering length in pymatgen's table, U the atom's mean square displacement, m its mass and n the mode's occupation. The dynamical matrix is taken at Q with the atoms' positions in its phases, so e already holds the phase factor through which the atoms interfere. S(Q, E) is the sum of the strengths in an energy bin, averaged over the directions of Q, and divided by N and by the bin's width. Modes under 0.1 THz are left out.

### Polymorph S4

The phonons are the learned potential's, from a supercell of 2304 atoms. In each of 40 shells of Q, 0.25 1/Å thick, 100 vectors were drawn at random. The table gives S(Q, E) in thousandths of fm² per meV and atom, averaged over ranges of Q in 1/Å. Empty rows are skipped. Below the optical modes the scattering comes from few of the vectors, and is the least sure. Warming fills the low modes, but its thermal factor also weakens every one-phonon line, so the warm spectrum can lie under the cold one at high energies.

| Energy (meV) | 20 K, Q 0 to 2 | 20 K, Q 2 to 4 | 20 K, Q 4 to 6 | 20 K, Q 6 to 8 | 20 K, Q 8 to 10 | 300 K, Q 2 to 10 |
| --- | --- | --- | --- | --- | --- | --- |
| 0.0 to 0.9 | 0.0 | 0.0 | 0.0 | 0.0 | 3.1 | 4.8 |
| 0.9 to 1.8 | 0.0 | 0.7 | 1.1 | 2.5 | 3.7 | 16.2 |
| 1.8 to 2.7 | 0.0 | 1.5 | 3.9 | 14.0 | 4.4 | 41.5 |
| 2.7 to 3.6 | 0.9 | 6.6 | 13.2 | 27.2 | 28.6 | 90.6 |
| 3.6 to 4.5 | 0.8 | 7.3 | 15.8 | 40.6 | 53.0 | 111.5 |
| 4.5 to 5.4 | 0.6 | 6.4 | 14.2 | 27.3 | 43.6 | 76.9 |
| 5.4 to 6.3 | 0.6 | 9.6 | 20.0 | 45.3 | 61.1 | 103.8 |
| 6.3 to 7.2 | 1.1 | 15.5 | 43.3 | 90.6 | 145.8 | 194.8 |
| 7.2 to 8.1 | 0.6 | 15.5 | 39.3 | 69.7 | 87.5 | 144.3 |
| 8.1 to 9.0 | 1.7 | 33.0 | 86.5 | 162.9 | 250.3 | 322.6 |
| 9.0 to 9.9 | 2.1 | 35.9 | 102.1 | 184.6 | 293.3 | 358.0 |
| 9.9 to 10.9 | 1.5 | 26.0 | 74.6 | 132.0 | 200.3 | 236.2 |
| 10.9 to 11.8 | 1.0 | 15.3 | 42.4 | 75.3 | 111.9 | 130.8 |
| 11.8 to 12.7 | 1.0 | 14.9 | 42.7 | 72.7 | 117.5 | 121.7 |
| 12.7 to 13.6 | 1.5 | 18.8 | 48.9 | 81.1 | 134.0 | 133.6 |
| 13.6 to 14.5 | 1.7 | 19.5 | 48.8 | 86.3 | 140.2 | 132.6 |
| 14.5 to 15.4 | 1.5 | 20.9 | 53.0 | 105.7 | 155.8 | 147.6 |
| 15.4 to 16.3 | 1.5 | 24.1 | 57.8 | 109.3 | 175.4 | 159.1 |
| 16.3 to 17.2 | 1.8 | 20.8 | 57.4 | 99.7 | 170.4 | 147.2 |
| 17.2 to 18.1 | 2.8 | 22.9 | 62.6 | 109.2 | 176.0 | 149.3 |
| 18.1 to 19.0 | 2.0 | 16.4 | 44.9 | 80.4 | 133.8 | 108.2 |
| 19.0 to 19.9 | 1.8 | 13.0 | 35.7 | 62.8 | 98.1 | 82.3 |
| 19.9 to 20.8 | 1.5 | 11.4 | 29.7 | 59.2 | 87.3 | 70.0 |
| 20.8 to 21.7 | 1.3 | 9.2 | 21.7 | 40.6 | 68.6 | 51.0 |
| 21.7 to 22.6 | 1.3 | 5.7 | 15.6 | 29.1 | 48.7 | 35.1 |
| 22.6 to 23.5 | 3.2 | 13.6 | 37.5 | 66.4 | 110.1 | 78.8 |
| 23.5 to 24.4 | 3.8 | 20.2 | 52.4 | 100.5 | 159.1 | 112.3 |
| 24.4 to 25.3 | 3.3 | 17.7 | 44.0 | 82.6 | 135.2 | 91.1 |
| 25.3 to 26.2 | 1.7 | 10.8 | 26.4 | 48.1 | 70.6 | 49.2 |
| 26.2 to 27.1 | 1.1 | 5.7 | 16.1 | 32.6 | 51.5 | 32.2 |
| 27.1 to 28.0 | 3.1 | 12.1 | 31.2 | 64.4 | 102.8 | 64.6 |
| 28.0 to 28.9 | 1.5 | 6.3 | 15.3 | 29.2 | 45.3 | 27.9 |
| 28.9 to 29.8 | 1.9 | 5.2 | 17.0 | 30.0 | 43.0 | 25.0 |
| 29.8 to 30.7 | 0.7 | 2.7 | 8.8 | 16.2 | 24.4 | 13.3 |
| 33.5 to 34.4 | 2.5 | 10.0 | 26.9 | 58.0 | 92.0 | 52.7 |
| 34.4 to 35.3 | 2.6 | 11.1 | 30.3 | 66.4 | 99.6 | 57.7 |

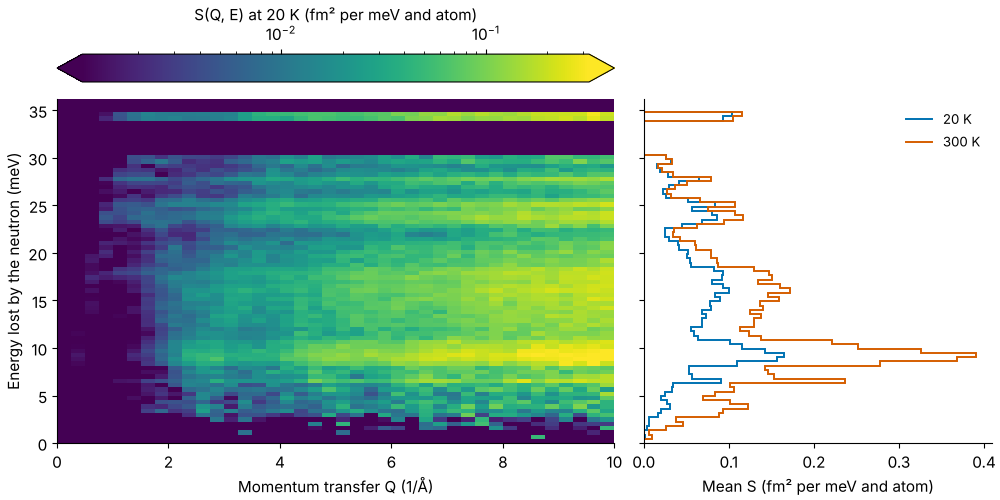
The coherent one-phonon scattering by a powder of S4 at 20 K (left, on a logarithmic scale), and its mean over Q from 2 to 10 1/Å at two temperatures (right). The speckle comes from sampling 100 vectors in each shell of Q.

These are the peaks of the mean spectrum at 20 K. A peak is a bin, 0.45 meV wide, that stands over three combined standard errors above the dip between it and any higher one. The search starts after the first bin that lies wholly above 0.1 THz, and at most the ten highest are listed.

| Energy (meV) | THz | S (fm² per meV and atom) | Standard error of S over ten batches of directions |
| --- | --- | --- | --- |
| 6.6 | 1.59 | 0.0909 | ±0.0033 |
| 9.3 | 2.24 | 0.1651 | ±0.0034 |
| 16.0 | 3.88 | 0.0996 | ±0.0014 |
| 17.9 | 4.32 | 0.0929 | ±0.0015 |
| 23.7 | 5.74 | 0.0860 | ±0.0020 |
| 25.1 | 6.07 | 0.0833 | ±0.0017 |
| 27.8 | 6.72 | 0.0643 | ±0.0019 |
| 29.6 | 7.16 | 0.0318 | ±0.0018 |
| 34.6 | 8.36 | 0.1037 | ±0.0036 |

### Limits

The bars cover the sampling alone. Incoherent scattering, absorption, scattering by several phonons and the modes' widths are left out, as is which Q and E an instrument can reach.

## Powder patterns and thermal motion of polymorph S4

DFT here is VASP in r²SCAN+rVV10.

The phonons here are calculated in the learned interatomic potential that was used for the structure search.

A powder pattern is how a laboratory would recognise the phase. The lines' places follow from the cell by Bragg's law, λ = 2d sin θ, and their strengths from the structure factor F = Σ f·exp(−2π² g·U·g)·exp(2πi g·r), summed over the atoms. Here g is the reciprocal vector of length 1/d, r an atom's place, U its tensor of mean square displacements, and f its scattering strength. For X-rays f starts at the atomic number and falls with sin θ/λ, and for neutrons it's a fixed length, which doesn't grow with the atomic number. Both come from standard tables for neutral, natural atoms. The wavelength is set to λ = 1.5406 Å (copper Kα₁) throughout.

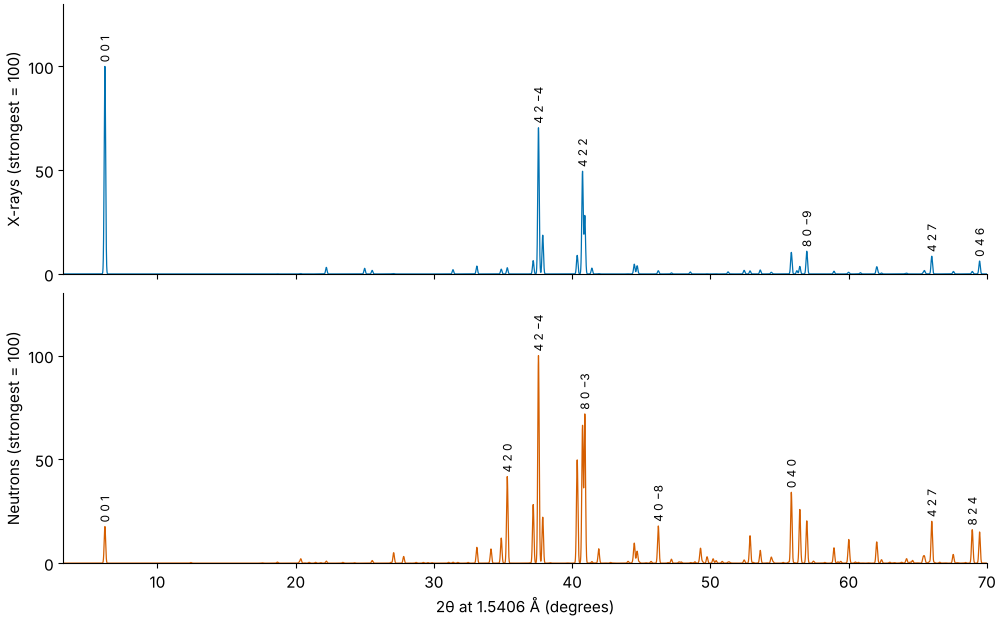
The calculated powder pattern of S4, for X-rays (top) and neutrons (bottom). Lines are given a full width of 0.12°, and some strong peaks are labelled, in the conventional cell of S4, by the reflection that adds the most at their top.

### Polymorph S4

DFT's static cell, in C2/m, has a = 17.591, b = 6.566 and c = 15.651 Å, with α = 90.0°, β = 114.9° and γ = 90.0°. The thermal strain comes from the learned potential's phonons in twelve strained cells. To first order it is the elastic compliance times Σ E·γ/V, where E is a mode's energy with its zero-point part, γ its Grüneisen tensor and V the volume. At 300 K that gives 0.22%, 0.20% and 0.34% along a, b and c. The cell then has a = 17.630, b = 6.578 and c = 15.704 Å, with α = 90.0°, β = 114.9° and γ = 90.0°, which is 0.7% larger in volume. The fractional coordinates are left as DFT's.

#### Thermal motion

An atom of mass m has U = Σ E·e·e*/(m·ω²), averaged over the mesh's wave vectors and summed over the branches, where E is a mode's energy with its zero-point part and e the atom's part of its eigenvector. These come from the learned potential's harmonic phonons, on a mesh of 10×8×4. A finite mesh misses a little of the longest waves' motion. At 300 K the distinct sites have the following, in Å², with B = 8π²U for the mean.

| Element and Wyckoff letter | x | y | z | Least U | Middle | Greatest | Mean U | B |
| --- | --- | --- | --- | --- | --- | --- | --- | --- |
| Ga j | 0.3922 | 0.2487 | 0.2116 | 0.0035 | 0.0053 | 0.0055 | 0.0047 | 0.37 |
| Ga j | 0.9217 | 0.2793 | 0.9610 | 0.0046 | 0.0057 | 0.0263 | 0.0122 | 0.97 |
| Ga j | 0.8580 | 0.2482 | 0.7875 | 0.0035 | 0.0052 | 0.0054 | 0.0047 | 0.37 |
| Ga j | 0.6740 | 0.2934 | 0.9621 | 0.0047 | 0.0060 | 0.0126 | 0.0078 | 0.61 |
| Lu i | 0.2422 | 0.5000 | 0.1476 | 0.0036 | 0.0048 | 0.0075 | 0.0053 | 0.42 |
| Lu i | 0.5071 | 0.0000 | 0.8513 | 0.0035 | 0.0052 | 0.0069 | 0.0052 | 0.41 |
| Lu i | 0.2429 | 0.0000 | 0.1487 | 0.0035 | 0.0054 | 0.0059 | 0.0050 | 0.39 |
| Lu i | 0.5066 | 0.5000 | 0.8568 | 0.0036 | 0.0049 | 0.0073 | 0.0053 | 0.42 |
| W i | 0.6248 | 0.5000 | 0.4998 | 0.0022 | 0.0028 | 0.0028 | 0.0026 | 0.21 |
| W j | 0.3150 | 0.2501 | 0.3398 | 0.0024 | 0.0028 | 0.0029 | 0.0027 | 0.21 |
| W i | 0.8064 | 0.5000 | 0.6502 | 0.0026 | 0.0027 | 0.0027 | 0.0027 | 0.21 |
| W f | 0.2500 | 0.7500 | 0.5000 | 0.0022 | 0.0022 | 0.0025 | 0.0023 | 0.18 |
| W i | 0.4435 | 0.5000 | 0.3493 | 0.0026 | 0.0027 | 0.0027 | 0.0027 | 0.21 |
| W j | 0.4351 | 0.7495 | 0.6604 | 0.0024 | 0.0028 | 0.0029 | 0.0027 | 0.21 |
| W h | 0.5000 | 0.2500 | 0.5000 | 0.0022 | 0.0023 | 0.0026 | 0.0023 | 0.19 |
| W i | 0.6249 | 0.0000 | 0.5001 | 0.0022 | 0.0028 | 0.0028 | 0.0026 | 0.21 |
| W i | 0.8061 | 0.0000 | 0.6498 | 0.0025 | 0.0027 | 0.0027 | 0.0026 | 0.21 |
| W i | 0.4437 | 0.0000 | 0.3495 | 0.0025 | 0.0027 | 0.0027 | 0.0026 | 0.21 |

| T (K) | Mean U of Ga | Mean U of Lu | Mean U of W |
| --- | --- | --- | --- |
| 0 | 0.0017 | 0.0010 | 0.0007 |
| 100 | 0.0029 | 0.0019 | 0.0010 |
| 200 | 0.0051 | 0.0035 | 0.0018 |
| 300 | 0.0074 | 0.0052 | 0.0026 |
| 400 | 0.0097 | 0.0069 | 0.0034 |
| 600 | 0.0144 | 0.0103 | 0.0051 |
| 900 | 0.0216 | 0.0153 | 0.0076 |

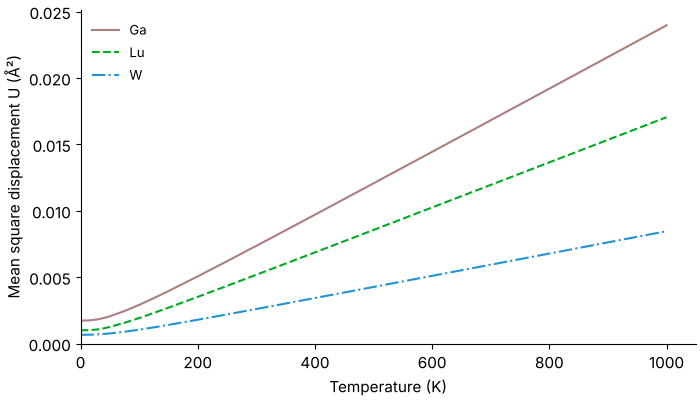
The harmonic mean square displacement along one direction in S4, averaged over directions and over each element's atoms. What remains at 0 K is zero-point motion.

#### The strongest X-ray line, worked through

For 0 0 1, d = 14.2411 Å, so 2θ = 6.20° and sin θ/λ = 0.0351 per Å. Each element's sum is over its atoms in the calculated cell of 48, and holds their phases and thermal factors.

| Element | f (electrons) | Sum, real part | Imaginary part |
| --- | --- | --- | --- |
| Ga | 30.64 | 9.653 | 0.000 |
| Lu | 70.33 | 4.816 | 0.000 |
| W | 73.36 | −16.959 | 0.000 |

Adding f times each sum gives |F| = 609.6 electrons. The line's strength is |F|² times the number of equivalent reflections, 2, times the Lorentz and polarisation factor (1 + cos²2θ)/(sin²θ·cos θ) = 680.6. Neutrons have the same form without the factor 1 + cos²2θ.

#### Lines

From 2θ = 3.1° to 70°, 79 distinct reflections reach 1% of the strongest for X-rays or for neutrons. Reflections that overlap are listed apart.

| h k l | d (Å) | 2θ (°) | Equivalents | X-ray F (electrons) | X-ray strength (strongest = 100) | Neutron F (fm) | Neutron strength (strongest = 100) |
| --- | --- | --- | --- | --- | --- | --- | --- |
| 0 0 1 | 14.2411 | 6.20 | 2 | 609.6 | 100.0 | 22.7 | 24.6 |
| 4 0 −2 | 4.3559 | 20.37 | 2 | 59.6 | 0.1 | 17.6 | 1.4 |
| 4 0 −1 | 4.3553 | 20.37 | 2 | 60.8 | 0.1 | 18.0 | 1.5 |
| 4 0 −3 | 3.9984 | 22.22 | 2 | 280.9 | 1.6 | 13.1 | 0.7 |
| 4 0 0 | 3.9969 | 22.22 | 2 | 280.1 | 1.6 | 13.5 | 0.7 |
| 0 0 4 | 3.5603 | 24.99 | 2 | 414.9 | 2.7 | 1.2 | 0.0 |
| 0 2 0 | 3.2892 | 27.09 | 2 | 107.6 | 0.2 | 50.7 | 6.8 |
| 0 2 1 | 3.2049 | 27.81 | 4 | 47.1 | 0.1 | 29.9 | 4.5 |
| 0 0 5 | 2.8482 | 31.38 | 2 | 460.0 | 2.1 | 17.7 | 0.6 |
| 0 2 3 | 2.7036 | 33.11 | 4 | 468.4 | 3.8 | 54.3 | 10.6 |
| 4 2 −2 | 2.6249 | 34.13 | 4 | 29.4 | 0.0 | 36.7 | 4.6 |
| 4 2 −1 | 2.6248 | 34.13 | 4 | 23.4 | 0.0 | 38.0 | 4.9 |
| 4 0 −6 | 2.5713 | 34.86 | 2 | 385.5 | 1.1 | 71.7 | 8.4 |
| 4 0 3 | 2.5700 | 34.88 | 2 | 391.4 | 1.2 | 72.7 | 8.7 |
| 4 2 −3 | 2.5402 | 35.31 | 4 | 313.6 | 1.5 | 95.1 | 28.9 |
| 4 2 0 | 2.5398 | 35.31 | 4 | 318.8 | 1.5 | 95.9 | 29.4 |
| 0 2 4 | 2.4160 | 37.18 | 4 | 691.7 | 6.4 | 116.4 | 39.4 |
| 4 2 −4 | 2.3926 | 37.56 | 4 | 1643.1 | 35.4 | 156.8 | 70.2 |
| 4 2 1 | 2.3921 | 37.57 | 4 | 1639.6 | 35.3 | 156.5 | 70.0 |
| 0 0 6 | 2.3735 | 37.88 | 2 | 1701.2 | 18.6 | 147.7 | 30.7 |
| 4 0 −7 | 2.2330 | 40.36 | 2 | 901.0 | 4.5 | 167.6 | 35.3 |
| 4 0 4 | 2.2321 | 40.38 | 2 | 902.1 | 4.5 | 167.9 | 35.4 |
| 4 2 −5 | 2.2127 | 40.75 | 4 | 1504.4 | 24.8 | 137.1 | 46.4 |
| 4 2 2 | 2.2121 | 40.76 | 4 | 1508.3 | 24.9 | 137.4 | 46.5 |
| 8 0 −3 | 2.2037 | 40.92 | 2 | 2269.5 | 27.9 | 285.7 | 100.0 |
| 8 0 −4 | 2.1780 | 41.43 | 2 | 508.9 | 1.4 | 22.0 | 0.6 |
| 8 0 −2 | 2.1776 | 41.43 | 2 | 522.6 | 1.4 | 19.9 | 0.5 |
| 0 2 5 | 2.1532 | 41.92 | 4 | 125.1 | 0.2 | 64.0 | 9.6 |
| 3 3 −1 | 2.0541 | 44.05 | 4 | 74.0 | 0.1 | 22.7 | 1.1 |
| 3 3 −2 | 2.0383 | 44.41 | 4 | 84.2 | 0.1 | 24.1 | 1.2 |
| 0 0 7 | 2.0344 | 44.50 | 2 | 1020.8 | 4.7 | 111.7 | 13.2 |
| 4 2 −6 | 2.0257 | 44.70 | 4 | 471.3 | 2.0 | 42.2 | 3.7 |
| 4 2 3 | 2.0252 | 44.71 | 4 | 471.7 | 2.0 | 42.5 | 3.8 |
| 3 3 −3 | 1.9833 | 45.71 | 4 | 78.5 | 0.1 | 24.1 | 1.2 |
| 4 0 −8 | 1.9623 | 46.23 | 2 | 436.9 | 0.8 | 112.8 | 12.6 |
| 4 0 5 | 1.9615 | 46.25 | 2 | 432.2 | 0.8 | 112.1 | 12.4 |
| 0 2 6 | 1.9247 | 47.18 | 4 | 255.6 | 0.5 | 37.4 | 2.7 |
| 4 2 −7 | 1.8475 | 49.28 | 4 | 8.3 | 0.0 | 52.7 | 4.9 |
| 4 2 4 | 1.8469 | 49.30 | 4 | 9.3 | 0.0 | 52.8 | 4.9 |
| 8 2 −3 | 1.8308 | 49.76 | 4 | 103.5 | 0.1 | 49.5 | 4.3 |
| 8 2 −4 | 1.8159 | 50.20 | 4 | 49.3 | 0.0 | 29.2 | 1.5 |
| 8 2 −2 | 1.8158 | 50.20 | 4 | 45.6 | 0.0 | 29.2 | 1.5 |
| 5 3 0 | 1.8084 | 50.42 | 4 | 77.7 | 0.0 | 25.0 | 1.1 |
| 0 0 8 | 1.7801 | 51.28 | 2 | 555.5 | 1.0 | 27.3 | 0.6 |
| 0 2 7 | 1.7302 | 52.87 | 4 | 494.0 | 1.5 | 108.1 | 18.5 |
| 8 2 −6 | 1.7084 | 53.60 | 4 | 401.9 | 1.0 | 52.9 | 4.3 |
| 8 2 0 | 1.7079 | 53.62 | 4 | 405.7 | 1.0 | 53.2 | 4.4 |
| 4 2 −8 | 1.6852 | 54.40 | 4 | 268.9 | 0.4 | 36.7 | 2.0 |
| 4 2 5 | 1.6847 | 54.42 | 4 | 266.5 | 0.4 | 36.9 | 2.1 |
| 0 4 0 | 1.6446 | 55.86 | 2 | 1967.8 | 10.4 | 256.8 | 47.7 |
| 0 4 1 | 1.6338 | 56.26 | 4 | 545.0 | 1.6 | 4.5 | 0.0 |
| 8 2 −7 | 1.6284 | 56.46 | 4 | 596.9 | 1.9 | 114.1 | 18.5 |
| 8 2 1 | 1.6279 | 56.48 | 4 | 592.7 | 1.8 | 113.3 | 18.3 |
| 8 0 −9 | 1.6154 | 56.96 | 2 | 1494.9 | 5.7 | 146.3 | 15.0 |
| 8 0 3 | 1.6146 | 56.99 | 2 | 1494.8 | 5.7 | 145.2 | 14.8 |
| 0 4 2 | 1.6024 | 57.46 | 4 | 68.0 | 0.0 | 28.7 | 1.1 |
| 4 0 −10 | 1.5663 | 58.92 | 2 | 198.0 | 0.1 | 39.7 | 1.0 |
| 4 0 7 | 1.5658 | 58.94 | 2 | 200.9 | 0.1 | 40.3 | 1.1 |
| 0 2 8 | 1.5656 | 58.95 | 4 | 488.4 | 1.1 | 79.1 | 8.3 |
| 0 4 3 | 1.5540 | 59.43 | 4 | 14.6 | 0.0 | 30.4 | 1.2 |
| 4 2 −9 | 1.5409 | 59.99 | 4 | 277.9 | 0.4 | 49.4 | 3.2 |
| 4 2 6 | 1.5405 | 60.00 | 4 | 282.6 | 0.4 | 49.7 | 3.2 |
| 8 2 −8 | 1.5404 | 60.01 | 4 | 107.0 | 0.1 | 63.5 | 5.2 |
| 8 2 2 | 1.5398 | 60.03 | 4 | 96.1 | 0.0 | 61.2 | 4.9 |
| 8 0 −10 | 1.4952 | 62.02 | 2 | 906.7 | 1.7 | 109.8 | 7.4 |
| 8 0 4 | 1.4945 | 62.05 | 2 | 910.2 | 1.8 | 111.1 | 7.6 |
| 4 4 −4 | 1.4874 | 62.38 | 4 | 230.7 | 0.2 | 30.8 | 1.2 |
| 4 4 1 | 1.4873 | 62.38 | 4 | 228.6 | 0.2 | 30.5 | 1.1 |
| 8 2 −9 | 1.4499 | 64.18 | 4 | 217.2 | 0.2 | 35.1 | 1.4 |
| 8 2 3 | 1.4494 | 64.21 | 4 | 228.3 | 0.2 | 37.8 | 1.7 |
| 0 2 9 | 1.4259 | 65.40 | 4 | 354.7 | 0.5 | 56.1 | 3.6 |
| 0 0 10 | 1.4241 | 65.49 | 2 | 689.1 | 0.9 | 83.3 | 4.0 |
| 4 2 −10 | 1.4142 | 66.01 | 4 | 1084.6 | 4.4 | 112.8 | 14.3 |
| 4 2 7 | 1.4138 | 66.03 | 4 | 1084.4 | 4.4 | 112.7 | 14.3 |
| 4 4 −6 | 1.3855 | 67.56 | 4 | 239.7 | 0.2 | 47.0 | 2.4 |
| 4 4 3 | 1.3853 | 67.57 | 4 | 243.8 | 0.2 | 47.8 | 2.5 |
| 8 2 −10 | 1.3612 | 68.93 | 4 | 428.6 | 0.6 | 104.8 | 11.7 |
| 8 2 4 | 1.3606 | 68.96 | 4 | 434.6 | 0.6 | 106.4 | 12.0 |
| 0 4 6 | 1.3518 | 69.48 | 4 | 1367.4 | 6.2 | 141.2 | 21.0 |

### Limits

Texture, absorption, anomalous scattering and diffuse scattering are left out.

## Local structure and the atoms' vibrations of polymorph S4

The phonons here are calculated in the learned interatomic potential that was used for the structure search.

Total scattering and X-ray absorption fine structure see distances between atoms, blurred by vibration. Neighbours tend to move together, so the blur is less than their separate motions would give. For two atoms joined by the unit vector d, the mean square relative displacement is σ² = d·U₁·d + d·U₂·d − 2⟨(d·u₁)(d·u₂)⟩, where U is an atom's own mean square displacement and the last term is summed over all the phonons with their phases.

### Polymorph S4

The phonons are the learned potential's, from a supercell of 2304 atoms and a mesh of 10×8×4 wave vectors. Distances are those of its static structure, with no thermal expansion.

#### Near contacts

Each row is a set of contacts that symmetry makes equal, in the first shell of its two elements. Two elements are listed if their shortest distance is within 1.25 times the larger of their nearest-neighbour distances. A shell ends at the widest gap in their distances that begins within 1.35 times the shortest. σ² is in Å². The last column is the share of the two atoms' separate motion at 300 K that their moving together removes.

| Pair | Length (Å) | In the primitive cell | σ² at 20 K | σ² at 100 K | σ² at 200 K | σ² at 300 K | σ² at 450 K | σ² at 600 K | Correlation |
| --- | --- | --- | --- | --- | --- | --- | --- | --- | --- |
| Ga–Ga | 2.488 | 4 | 0.0020 | 0.0023 | 0.0032 | 0.0044 | 0.0063 | 0.0082 | 47% |
| Ga–Ga | 2.497 | 4 | 0.0021 | 0.0023 | 0.0033 | 0.0045 | 0.0064 | 0.0084 | 46% |
| Ga–Ga | 2.498 | 4 | 0.0022 | 0.0025 | 0.0036 | 0.0049 | 0.0070 | 0.0092 | 57% |
| Ga–Ga | 2.499 | 2 | 0.0022 | 0.0025 | 0.0036 | 0.0049 | 0.0071 | 0.0093 | 58% |
| Ga–Ga | 2.506 | 2 | 0.0022 | 0.0025 | 0.0036 | 0.0050 | 0.0071 | 0.0093 | 56% |
| Ga–Ga | 2.780 | 2 | 0.0039 | 0.0060 | 0.0104 | 0.0151 | 0.0223 | 0.0296 | 40% |
| Ga–Ga | 2.961 | 2 | 0.0076 | 0.0193 | 0.0368 | 0.0548 | 0.0818 | 0.1090 | −4% |
| Lu–Ga | 2.883 | 4 | 0.0020 | 0.0024 | 0.0038 | 0.0054 | 0.0079 | 0.0105 | 45% |
| Lu–Ga | 2.889 | 4 | 0.0020 | 0.0025 | 0.0039 | 0.0055 | 0.0080 | 0.0105 | 43% |
| Lu–Ga | 2.901 | 4 | 0.0020 | 0.0025 | 0.0040 | 0.0057 | 0.0083 | 0.0110 | 44% |
| Lu–Ga | 2.901 | 4 | 0.0020 | 0.0025 | 0.0040 | 0.0057 | 0.0083 | 0.0109 | 44% |
| Lu–Ga | 2.905 | 4 | 0.0020 | 0.0025 | 0.0039 | 0.0056 | 0.0082 | 0.0108 | 41% |
| Lu–Ga | 2.921 | 4 | 0.0020 | 0.0026 | 0.0041 | 0.0059 | 0.0086 | 0.0113 | 41% |
| Lu–Ga | 2.921 | 4 | 0.0020 | 0.0027 | 0.0042 | 0.0060 | 0.0088 | 0.0117 | 42% |
| Lu–Ga | 2.945 | 4 | 0.0021 | 0.0027 | 0.0043 | 0.0062 | 0.0091 | 0.0120 | 40% |
| Lu–Ga | 3.005 | 4 | 0.0024 | 0.0034 | 0.0057 | 0.0083 | 0.0122 | 0.0161 | 33% |
| Lu–Ga | 3.031 | 4 | 0.0024 | 0.0035 | 0.0058 | 0.0084 | 0.0124 | 0.0164 | 29% |
| Lu–Ga | 3.044 | 4 | 0.0024 | 0.0035 | 0.0059 | 0.0086 | 0.0126 | 0.0167 | 27% |
| Lu–Ga | 3.046 | 4 | 0.0027 | 0.0043 | 0.0076 | 0.0111 | 0.0164 | 0.0217 | 35% |
| Lu–Ga | 3.052 | 4 | 0.0026 | 0.0042 | 0.0073 | 0.0107 | 0.0158 | 0.0210 | 34% |
| Lu–Ga | 3.097 | 4 | 0.0026 | 0.0041 | 0.0072 | 0.0104 | 0.0154 | 0.0205 | 23% |
| Lu–Ga | 3.178 | 4 | 0.0030 | 0.0054 | 0.0097 | 0.0142 | 0.0211 | 0.0280 | 17% |
| Lu–Ga | 3.202 | 4 | 0.0033 | 0.0064 | 0.0116 | 0.0171 | 0.0255 | 0.0338 | 12% |
| Lu–Ga | 3.234 | 4 | 0.0030 | 0.0054 | 0.0096 | 0.0141 | 0.0209 | 0.0278 | 9% |
| Lu–Ga | 3.254 | 4 | 0.0028 | 0.0046 | 0.0081 | 0.0118 | 0.0175 | 0.0232 | 10% |
| Lu–Ga | 3.292 | 4 | 0.0028 | 0.0046 | 0.0081 | 0.0118 | 0.0174 | 0.0231 | 10% |
| Lu–Ga | 3.293 | 4 | 0.0029 | 0.0049 | 0.0086 | 0.0126 | 0.0187 | 0.0248 | 8% |
| Ga–W | 2.553 | 4 | 0.0014 | 0.0016 | 0.0022 | 0.0030 | 0.0042 | 0.0055 | 56% |
| Ga–W | 2.557 | 4 | 0.0014 | 0.0016 | 0.0022 | 0.0030 | 0.0043 | 0.0056 | 55% |
| Ga–W | 2.562 | 4 | 0.0015 | 0.0016 | 0.0023 | 0.0031 | 0.0045 | 0.0059 | 55% |
| Ga–W | 2.564 | 4 | 0.0015 | 0.0016 | 0.0023 | 0.0032 | 0.0045 | 0.0060 | 55% |
| Ga–W | 2.847 | 4 | 0.0019 | 0.0023 | 0.0037 | 0.0052 | 0.0076 | 0.0100 | 28% |
| Ga–W | 2.852 | 4 | 0.0019 | 0.0024 | 0.0037 | 0.0053 | 0.0077 | 0.0102 | 27% |
| Ga–W | 2.854 | 4 | 0.0019 | 0.0024 | 0.0037 | 0.0053 | 0.0077 | 0.0101 | 27% |
| Ga–W | 2.859 | 4 | 0.0019 | 0.0024 | 0.0038 | 0.0053 | 0.0078 | 0.0103 | 27% |
| Lu–Lu | 3.285 | 4 | 0.0015 | 0.0021 | 0.0035 | 0.0050 | 0.0074 | 0.0098 | 29% |
| Lu–Lu | 3.286 | 4 | 0.0015 | 0.0021 | 0.0035 | 0.0051 | 0.0075 | 0.0099 | 29% |
| Lu–W | 3.194 | 4 | 0.0016 | 0.0025 | 0.0043 | 0.0063 | 0.0094 | 0.0124 | 22% |
| Lu–W | 3.197 | 4 | 0.0016 | 0.0027 | 0.0047 | 0.0068 | 0.0101 | 0.0134 | 22% |
| Lu–W | 3.208 | 4 | 0.0017 | 0.0028 | 0.0050 | 0.0073 | 0.0108 | 0.0143 | 22% |
| Lu–W | 3.241 | 4 | 0.0017 | 0.0028 | 0.0050 | 0.0073 | 0.0109 | 0.0145 | 20% |
| Lu–W | 3.623 | 2 | 0.0017 | 0.0029 | 0.0053 | 0.0077 | 0.0114 | 0.0152 | 8% |
| Lu–W | 3.630 | 2 | 0.0017 | 0.0029 | 0.0052 | 0.0077 | 0.0114 | 0.0151 | 9% |
| Lu–W | 3.635 | 2 | 0.0017 | 0.0030 | 0.0053 | 0.0078 | 0.0115 | 0.0153 | 8% |
| Lu–W | 3.642 | 2 | 0.0018 | 0.0031 | 0.0055 | 0.0081 | 0.0121 | 0.0160 | 8% |
| Lu–W | 3.651 | 2 | 0.0018 | 0.0033 | 0.0059 | 0.0086 | 0.0128 | 0.0171 | 9% |
| Lu–W | 3.657 | 2 | 0.0018 | 0.0033 | 0.0060 | 0.0089 | 0.0132 | 0.0175 | 7% |
| Lu–W | 3.664 | 2 | 0.0018 | 0.0030 | 0.0054 | 0.0080 | 0.0118 | 0.0157 | 8% |
| Lu–W | 3.703 | 2 | 0.0019 | 0.0034 | 0.0061 | 0.0090 | 0.0134 | 0.0178 | 6% |
| W–W | 2.692 | 4 | 0.0010 | 0.0013 | 0.0020 | 0.0028 | 0.0041 | 0.0054 | 44% |
| W–W | 2.693 | 4 | 0.0010 | 0.0013 | 0.0020 | 0.0028 | 0.0041 | 0.0054 | 44% |
| W–W | 2.694 | 4 | 0.0010 | 0.0013 | 0.0020 | 0.0028 | 0.0041 | 0.0055 | 44% |
| W–W | 2.698 | 4 | 0.0010 | 0.0013 | 0.0020 | 0.0028 | 0.0041 | 0.0055 | 43% |
| W–W | 2.748 | 4 | 0.0011 | 0.0013 | 0.0020 | 0.0028 | 0.0042 | 0.0055 | 40% |
| W–W | 2.749 | 4 | 0.0011 | 0.0013 | 0.0020 | 0.0029 | 0.0042 | 0.0055 | 40% |
| W–W | 2.750 | 4 | 0.0011 | 0.0013 | 0.0020 | 0.0029 | 0.0042 | 0.0055 | 40% |
| W–W | 2.752 | 4 | 0.0012 | 0.0015 | 0.0024 | 0.0034 | 0.0049 | 0.0065 | 36% |
| W–W | 2.752 | 4 | 0.0011 | 0.0013 | 0.0020 | 0.0029 | 0.0042 | 0.0055 | 40% |
| W–W | 2.753 | 4 | 0.0012 | 0.0015 | 0.0023 | 0.0033 | 0.0049 | 0.0065 | 36% |
| W–W | 2.753 | 4 | 0.0012 | 0.0015 | 0.0024 | 0.0034 | 0.0049 | 0.0065 | 35% |
| W–W | 2.754 | 4 | 0.0012 | 0.0015 | 0.0024 | 0.0034 | 0.0049 | 0.0065 | 35% |
| W–W | 2.754 | 4 | 0.0012 | 0.0015 | 0.0023 | 0.0033 | 0.0049 | 0.0065 | 36% |
| W–W | 2.754 | 4 | 0.0012 | 0.0015 | 0.0024 | 0.0034 | 0.0049 | 0.0065 | 35% |
| W–W | 2.754 | 4 | 0.0012 | 0.0015 | 0.0023 | 0.0033 | 0.0049 | 0.0065 | 36% |
| W–W | 2.755 | 4 | 0.0012 | 0.0015 | 0.0024 | 0.0034 | 0.0049 | 0.0065 | 35% |
| W–W | 2.815 | 4 | 0.0012 | 0.0016 | 0.0025 | 0.0036 | 0.0053 | 0.0070 | 36% |
| W–W | 2.815 | 4 | 0.0012 | 0.0016 | 0.0025 | 0.0036 | 0.0053 | 0.0071 | 36% |
| W–W | 2.816 | 4 | 0.0012 | 0.0016 | 0.0025 | 0.0036 | 0.0053 | 0.0070 | 36% |
| W–W | 2.819 | 4 | 0.0012 | 0.0016 | 0.0026 | 0.0037 | 0.0054 | 0.0071 | 35% |
| W–W | 3.068 | 2 | 0.0011 | 0.0014 | 0.0022 | 0.0031 | 0.0045 | 0.0059 | 41% |
| W–W | 3.068 | 2 | 0.0011 | 0.0014 | 0.0022 | 0.0031 | 0.0045 | 0.0059 | 41% |
| W–W | 3.069 | 2 | 0.0011 | 0.0014 | 0.0022 | 0.0031 | 0.0045 | 0.0059 | 41% |
| W–W | 3.069 | 2 | 0.0011 | 0.0014 | 0.0022 | 0.0031 | 0.0045 | 0.0059 | 41% |
| W–W | 3.071 | 2 | 0.0011 | 0.0014 | 0.0022 | 0.0031 | 0.0045 | 0.0059 | 41% |
| W–W | 3.071 | 2 | 0.0011 | 0.0014 | 0.0022 | 0.0031 | 0.0045 | 0.0059 | 41% |
| W–W | 3.072 | 4 | 0.0011 | 0.0014 | 0.0022 | 0.0031 | 0.0045 | 0.0059 | 41% |
| W–W | 3.176 | 4 | 0.0011 | 0.0014 | 0.0021 | 0.0030 | 0.0044 | 0.0059 | 37% |
| W–W | 3.176 | 4 | 0.0011 | 0.0014 | 0.0021 | 0.0030 | 0.0044 | 0.0059 | 37% |
| W–W | 3.178 | 4 | 0.0011 | 0.0014 | 0.0022 | 0.0031 | 0.0045 | 0.0059 | 37% |
| W–W | 3.178 | 4 | 0.0011 | 0.0014 | 0.0022 | 0.0031 | 0.0045 | 0.0059 | 37% |
| W–W | 3.281 | 2 | 0.0013 | 0.0017 | 0.0028 | 0.0040 | 0.0059 | 0.0078 | 29% |
| W–W | 3.283 | 2 | 0.0013 | 0.0017 | 0.0028 | 0.0040 | 0.0059 | 0.0078 | 29% |
| W–W | 3.285 | 4 | 0.0013 | 0.0017 | 0.0028 | 0.0041 | 0.0060 | 0.0079 | 29% |
| W–W | 3.285 | 4 | 0.0012 | 0.0016 | 0.0025 | 0.0036 | 0.0053 | 0.0070 | 29% |
| W–W | 3.285 | 2 | 0.0012 | 0.0016 | 0.0025 | 0.0036 | 0.0053 | 0.0071 | 29% |
| W–W | 3.285 | 4 | 0.0012 | 0.0016 | 0.0025 | 0.0036 | 0.0053 | 0.0070 | 29% |
| W–W | 3.285 | 2 | 0.0012 | 0.0016 | 0.0026 | 0.0036 | 0.0054 | 0.0071 | 29% |
| W–W | 3.288 | 2 | 0.0013 | 0.0017 | 0.0028 | 0.0040 | 0.0059 | 0.0078 | 29% |
| W–W | 3.290 | 2 | 0.0013 | 0.0017 | 0.0028 | 0.0040 | 0.0059 | 0.0078 | 28% |

Where a shell is narrow, a measurement sees its thermal σ² and the static variance of its lengths added together. By kind, and split at any gap of over 0.2 Å, these are:

| Pair | Contacts in the primitive cell | Mean length (Å) | Static variance (Å²) | Thermal σ² at 20 K (Å²) | At 300 K | Range of lengths (Å) | Range of σ² at 300 K |
| --- | --- | --- | --- | --- | --- | --- | --- |
| Ga–Ga from 2.49 Å | 16 | 2.496 | 0.0000 | 0.0021 | 0.0047 | 2.488 to 2.506 | 0.0044 to 0.0050 |
| Ga–Ga from 2.78 Å | 4 | 2.870 | 0.0082 | 0.0058 | 0.0349 | 2.780 to 2.961 | 0.0151 to 0.0548 |
| Lu–Ga | 80 | 3.050 | 0.0200 | 0.0024 | 0.0092 | 2.883 to 3.293 | 0.0054 to 0.0171 |
| Ga–W from 2.55 Å | 16 | 2.559 | 0.0000 | 0.0014 | 0.0031 | 2.553 to 2.564 | 0.0030 to 0.0032 |
| Ga–W from 2.85 Å | 16 | 2.853 | 0.0000 | 0.0019 | 0.0053 | 2.847 to 2.859 | 0.0052 to 0.0053 |
| Lu–Lu | 8 | 3.285 | 0.0000 | 0.0015 | 0.0050 | 3.285 to 3.286 | 0.0050 to 0.0051 |
| Lu–W from 3.19 Å | 16 | 3.210 | 0.0003 | 0.0017 | 0.0069 | 3.194 to 3.241 | 0.0063 to 0.0073 |
| Lu–W from 3.62 Å | 16 | 3.651 | 0.0006 | 0.0018 | 0.0082 | 3.623 to 3.703 | 0.0077 to 0.0090 |
| W–W from 2.69 Å | 80 | 2.753 | 0.0015 | 0.0011 | 0.0032 | 2.692 to 2.819 | 0.0028 to 0.0037 |
| W–W from 3.07 Å | 56 | 3.193 | 0.0080 | 0.0012 | 0.0034 | 3.068 to 3.290 | 0.0030 to 0.0041 |

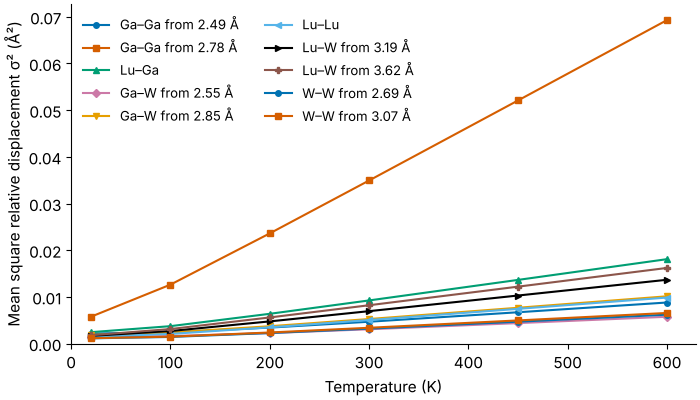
The mean σ² of each kind of near contact in S4. A stiff bond has a small value that rises slowly.

#### Pair distribution

Every pair within 13.5 Å adds a Gaussian of variance σ² at its distance. With ρᵢⱼ(r) the pairs of two elements per Å and per atom, each counted from both of its atoms, ρ the atoms per Å³ and w an element's weight, G(r) = Σ wᵢ·wⱼ·ρᵢⱼ(r)/(⟨w⟩²·r) − 4πr·ρ. Here ρ = 1/17.234. For X-rays w is taken as the atomic number, and for neutrons it is the natural element's scattering length in pymatgen's table. At 300 K, in 1/Å²:

| r (Å) | X-rays | neutrons |
| --- | --- | --- |
| 1.20 | −0.88 | −0.88 |
| 1.30 | −0.95 | −0.95 |
| 1.40 | −1.02 | −1.02 |
| 1.50 | −1.09 | −1.09 |
| 1.60 | −1.17 | −1.17 |
| 1.70 | −1.24 | −1.24 |
| 1.80 | −1.31 | −1.31 |
| 1.90 | −1.39 | −1.39 |
| 2.00 | −1.46 | −1.46 |
| 2.10 | −1.53 | −1.53 |
| 2.20 | −1.60 | −1.60 |
| 2.30 | −1.67 | −1.64 |
| 2.40 | −1.56 | −0.84 |
| 2.50 | −0.67 | 1.50 |
| 2.60 | 0.01 | 0.56 |
| 2.70 | 6.86 | 2.07 |
| 2.80 | 7.57 | 3.97 |
| 2.90 | 1.57 | 3.61 |
| 3.00 | 0.75 | 2.17 |
| 3.10 | 2.59 | 2.07 |
| 3.20 | 3.97 | 2.80 |
| 3.30 | 3.08 | 2.19 |
| 3.40 | −1.24 | −0.98 |
| 3.50 | −2.11 | −2.05 |
| 3.60 | −1.56 | −1.83 |
| 3.70 | −1.66 | −1.84 |
| 3.80 | −2.37 | −2.12 |
| 3.90 | −2.66 | −2.07 |
| 4.00 | −2.63 | −1.84 |
| 4.10 | −2.40 | −1.25 |
| 4.20 | −2.18 | −0.70 |
| 4.30 | −0.89 | 0.42 |
| 4.40 | 1.68 | 1.16 |
| 4.50 | 2.83 | 0.34 |
| 4.60 | 0.80 | −1.10 |
| 4.70 | −2.21 | −2.24 |
| 4.80 | −1.54 | −1.41 |
| 4.90 | 0.14 | 0.15 |
| 5.00 | −0.82 | −0.22 |
| 5.10 | 0.33 | 0.31 |
| 5.20 | 4.86 | 2.41 |
| 5.30 | 3.32 | 2.75 |
| 5.40 | 7.53 | 5.95 |
| 5.50 | 6.18 | 5.46 |
| 5.60 | 0.74 | 1.08 |
| 5.70 | −0.32 | −0.32 |
| 5.80 | −1.44 | −1.03 |
| 5.90 | −2.62 | −1.78 |
| 6.00 | −2.56 | −1.81 |
| 6.10 | −2.62 | −2.15 |
| 6.20 | −3.23 | −2.70 |
| 6.30 | −3.40 | −2.98 |
| 6.40 | −2.99 | −2.29 |
| 6.50 | −2.30 | −1.59 |
| 6.60 | −1.95 | −1.78 |
| 6.70 | −2.02 | −1.38 |
| 6.80 | 1.35 | 1.68 |
| 6.90 | 4.12 | 3.69 |
| 7.00 | 5.25 | 3.32 |
| 7.10 | 0.69 | 0.87 |
| 7.20 | 1.13 | 0.70 |
| 7.30 | 0.79 | −0.40 |
| 7.40 | 0.29 | −0.57 |
| 7.50 | 1.16 | 0.79 |
| 7.60 | −0.65 | −0.40 |
| 7.70 | −0.03 | −0.74 |
| 7.80 | 0.30 | 0.38 |
| 7.90 | 2.15 | 2.20 |
| 8.00 | −0.21 | 0.39 |

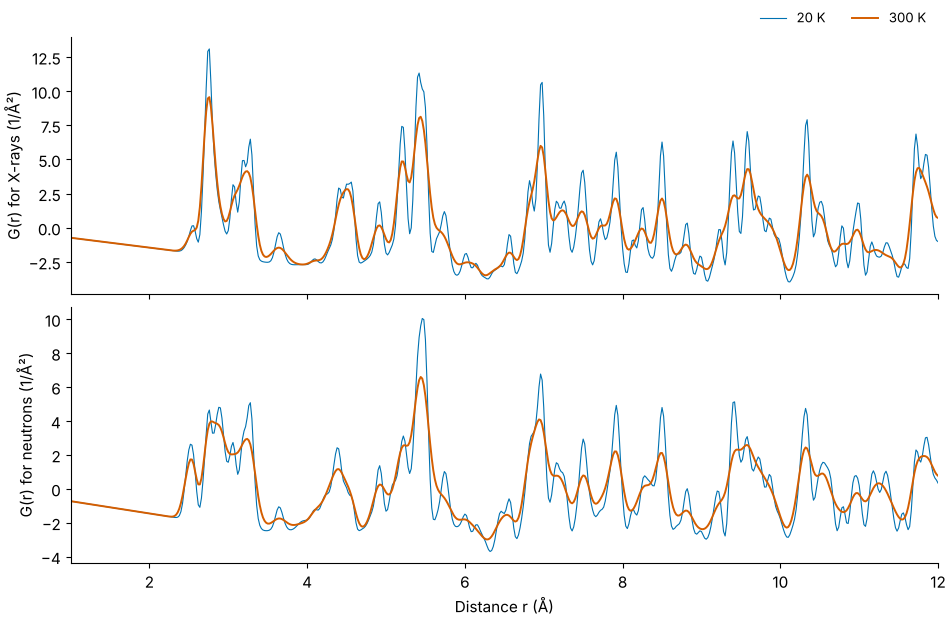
The reduced pair distribution function of S4 at 20 and 300 K, weighted for X-rays and for neutrons. The peaks' widths come from harmonic vibration alone, with no instrument's blur.

#### Kinetic energies and isotopes

An atom's kinetic energy K is half of its share of every mode's energy, and its mean force constant is its mass times its mean square angular frequency. K exceeds the classical 3kT/2 by an amount that, when hot, goes as the force constant over the mass, so among one element's sites the stiffest draws the heavy isotopes most. Modes too soft to count elsewhere are given their classical energy here. For a nominal isotope one unit heavier than the element's mean mass m, whether or not it has one, ln β = (K/kT − 3/2)/(m + 1), to first order in the mass. For the first site below at 300 K that is (41.835/25.852 − 1.5)/(69.72 + 1) = 1.67×10⁻³. Between two phases at equilibrium the difference of their 1000 ln β is the vibrational part of the fractionation, per thousand. In the heaviest elements the nucleus's size matters more.

| Element | Atoms | Nearest neighbour (Å) | K at 20 K (meV) | K at 300 K | K at 600 K | Force constant (N/m) | 1000 ln β at 300 K | At 600 K |
| --- | --- | --- | --- | --- | --- | --- | --- | --- |
| Ga | 4 | 2.497 | 18.225 | 41.835 | 79.108 | 172 | 1.67 | 0.42 |
| Ga | 4 | 2.488 | 13.683 | 40.701 | 78.529 | 108 | 1.05 | 0.27 |
| Ga | 4 | 2.488 | 18.365 | 41.882 | 79.132 | 175 | 1.70 | 0.43 |
| Ga | 4 | 2.497 | 14.454 | 40.816 | 78.587 | 114 | 1.11 | 0.28 |
| Lu | 2 | 2.905 | 10.191 | 39.769 | 78.054 | 138 | 0.22 | 0.05 |
| Lu | 2 | 2.883 | 10.182 | 39.766 | 78.053 | 138 | 0.22 | 0.05 |
| Lu | 2 | 2.901 | 10.214 | 39.769 | 78.055 | 139 | 0.22 | 0.05 |
| Lu | 2 | 2.889 | 9.957 | 39.723 | 78.031 | 132 | 0.21 | 0.05 |
| W | 2 | 2.749 | 14.330 | 40.635 | 78.493 | 274 | 0.39 | 0.10 |
| W | 4 | 2.752 | 13.578 | 40.423 | 78.385 | 242 | 0.34 | 0.09 |
| W | 2 | 2.562 | 14.642 | 40.769 | 78.562 | 294 | 0.42 | 0.11 |
| W | 2 | 2.692 | 15.464 | 40.929 | 78.642 | 318 | 0.45 | 0.11 |
| W | 2 | 2.564 | 14.615 | 40.762 | 78.558 | 293 | 0.42 | 0.10 |
| W | 4 | 2.753 | 13.534 | 40.413 | 78.380 | 241 | 0.34 | 0.09 |
| W | 2 | 2.694 | 15.437 | 40.921 | 78.638 | 316 | 0.45 | 0.11 |
| W | 2 | 2.748 | 14.344 | 40.639 | 78.494 | 274 | 0.39 | 0.10 |
| W | 2 | 2.553 | 14.712 | 40.791 | 78.573 | 298 | 0.42 | 0.11 |
| W | 2 | 2.557 | 14.668 | 40.777 | 78.566 | 295 | 0.42 | 0.11 |

### Limits

The motion is harmonic, so the peaks are symmetric. These values have no error bar of their own.

## Optical properties of LuGa2W3 in polymorph S4

It is one ordered structure, in space group C2/m.

#### Set-up

The cell has 48 atoms, and these vectors in Å, which fix the axes x, y and z and all fractional coordinates: a₁ = (0.0000, -6.5656, 0.0000); a₂ = (-8.7957, 3.2828, 0.0000); a₃ = (-2.2072, 3.2828, -14.1962). The ground state is that of r²SCAN+rVV10 in VASP, at 600 eV on a 4×3×2 mesh, with 744 valence electrons.

```
       N       E                     dE             d eps       ncg     rms          rms(c)
DAV:   1    -0.176093673124E+04   -0.17609E+04   -0.29657E-03 11430   0.107E-01    0.115E-01
DAV:   2    -0.176093675222E+04   -0.20981E-04   -0.28075E-04 11310   0.188E-02    0.132E-01
DAV:   3    -0.176093677671E+04   -0.24496E-04   -0.40281E-05  9615   0.125E-02    0.159E-01
DAV:   4    -0.176093673160E+04    0.45115E-04   -0.31373E-05  9150   0.350E-02    0.906E-02
DAV:   5    -0.176093665809E+04    0.73508E-04   -0.60710E-05  9915   0.357E-02    0.310E-02
DAV:   6    -0.176093666285E+04   -0.47610E-05   -0.13584E-05  9045   0.674E-03
   1 F= -.17609367E+04 E0= -.17609074E+04  d E =-.584319E-01
```

Its density was then held while many empty bands were found on other meshes. ε₂ is the sum of the squared dipoles of all the vertical transitions at each energy, broadened by Gaussians of 0.2 eV, and ε₁ follows from it by the Kramers–Kronig relation. This treats electrons and holes as independent, so it has no excitons, no local fields and no transitions that need a phonon. These are the optical run's main settings.

```
ENCUT = 600
NBANDS = 605
ISMEAR = 0
SIGMA = 0.2
METAGGA = R2SCAN
LUSE_VDW = True
BPARAM = 11.95
CPARAM = 0.0093
ICHARG = 11
LOPTICS = True
OMEGAMAX = 120
NEDOS = 12001
CSHIFT = 0.01
```

#### Convergence

Bands cross the Fermi level, so there is no gap, and the free electrons screen light with a plasma energy ωp, which their velocities at the Fermi level set. The run has no spin. Magnetic order or a larger cell, which it doesn't allow, could open a gap. A run is complete up to its top band's lowest level, measured from the Fermi level, and VASP rounds the number of bands up to suit its processors.

On the 2×2×2 mesh VASP gives this tensor of ωp², in eV²:

```
 plasma frequency squared (from intraband transitions)
       0.000      -0.000      -0.000
      -0.000       0.000       0.000
      -0.000       0.000       0.000
```

On the 3×2×2 mesh VASP gives this tensor of ωp², in eV²:

```
 plasma frequency squared (from intraband transitions)
       2.777       0.000       0.252
       0.000       4.696      -0.000
       0.252      -0.000       1.811
```

On the 3×3×2 mesh VASP gives this tensor of ωp², in eV²:

```
 plasma frequency squared (from intraband transitions)
       8.559      -0.000       0.660
      -0.000       6.839      -0.000
       0.660      -0.000       2.682
```

| Mesh | Distinct points | Bands | Complete to (eV) | ωp² along x (eV²) | Along y | Along z |
| --- | --- | --- | --- | --- | --- | --- |
| 2×2×2 | 6 | 620 | 16.81 | 0.00 | 0.00 | 0.00 |
| 3×2×2 | 8 | 660 | 19.41 | 2.78 | 4.70 | 1.81 |
| 3×3×2 | 10 | 660 | 19.32 | 8.56 | 6.84 | 2.68 |

A metal's sums are rough, so the meshes are averaged. Symmetry cancels the velocity at every point of the 2×2×2 mesh, so its ωp² is left out of the mean, and it takes the others'. The free electrons add −ωp² / (ω (ω + iγ)) to the tensor, with an assumed damping γ of 0.1 eV. VASP's mean ωp² is 4.561 eV², whose root is 2.14 eV. That is rough, and its filling is smeared by 0.2 eV. The calculation of the carriers, which interpolates the bands to a far denser mesh, gave principal plasma energies of 1.381, 1.996 and 2.033 eV. Those are used from here on, along their own axes: 1.381 eV along (-0.03, 0.00, 1.00), 1.996 eV along (0.00, 1.00, 0.00) and 2.033 eV along (1.00, 0.00, 0.03).

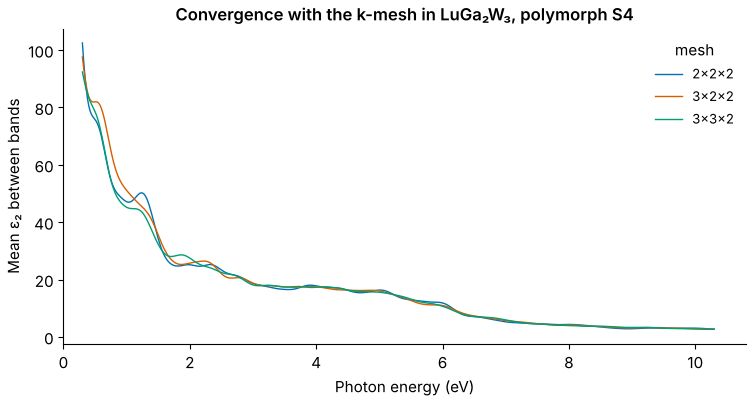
The mean ε₂ of transitions between bands on each k-mesh, as calculated, with no shift and no further smoothing.

#### The spectrum

These are rows of VASP's imaginary part, every 0.1 eV and then every 0.5, on the 3×3×2 mesh, which has only the transitions between bands.

```
  frequency dependent IMAGINARY DIELECTRIC FUNCTION (independent particle, no local field effects) density-density
     E(ev)      X         Y         Z        XY        YZ        ZX
    0.100000   76.143952   81.759716   53.180186    0.000000   -0.000000   -5.543793
    0.200000  117.288717   96.322175   79.351234   -0.000001   -0.000000   -9.092598
    0.300000  127.793508   72.453820   76.837180   -0.000002    0.000000   -7.281517
    0.400000  131.803809   56.063970   62.281449   -0.000002    0.000000   -0.972140
    0.500000  131.092524   52.509902   52.098469   -0.000002   -0.000000    4.245690
    0.600000  110.275408   51.008358   51.479450   -0.000002   -0.000000    4.782919
    0.700000   74.665420   47.641111   56.658323   -0.000001    0.000000    1.774484
    0.800000   46.203825   46.042336   61.303645   -0.000000    0.000000   -1.278313
    0.900000   34.201884   46.964964   60.161621    0.000000    0.000000   -2.279416
    1.000000   34.028161   48.103120   53.427215    0.000000    0.000000   -1.775866
    1.100000   38.520419   49.344774   46.255649    0.000000   -0.000000   -1.027151
    1.200000   41.719903   48.743125   42.404222    0.000000   -0.000000   -0.418522
    1.300000   40.428572   43.490736   41.189612    0.000000   -0.000000    0.194205
    1.400000   35.716419   36.104091   39.323901    0.000000    0.000000    0.574409
    1.500000   30.808372   30.791089   35.187550    0.000000    0.000000    0.268896
    1.600000   27.787765   28.620164   30.680881    0.000000    0.000000   -0.448665
    1.700000   26.983340   29.043297   28.010598    0.000000   -0.000000   -0.675955
    1.800000   27.530450   30.643223   27.048283    0.000000   -0.000000   -0.151296
    1.900000   27.595281   31.181632   26.752503    0.000000   -0.000000    0.489292
    2.000000   26.016576   29.603202   26.785096    0.000000   -0.000000    0.740727
    2.100000   23.987602   27.010001   26.867337    0.000000   -0.000000    0.692261
    2.200000   22.860986   25.137216   26.724950    0.000000    0.000000    0.583936
    2.300000   21.978705   24.228604   26.579707    0.000000    0.000000    0.491209
    2.400000   20.574961   23.168411   26.479586    0.000000    0.000000    0.378099
    2.500000   19.274706   21.706228   26.376580    0.000000    0.000000    0.158635
    2.600000   18.773241   20.813705   26.157117    0.000000    0.000000   -0.185339
    2.700000   18.853692   20.566000   25.171768    0.000000    0.000000   -0.476176
    2.800000   18.731462   20.020671   23.027136    0.000000    0.000000   -0.456879
    2.900000   17.917277   19.249204   20.344973    0.000000    0.000000   -0.170755
    3.000000   16.876511   19.086532   18.332841    0.000000   -0.000000    0.047006
    3.100000   16.384837   19.446388   17.658571    0.000000   -0.000000    0.045228
    3.200000   16.430081   19.571718   17.913121    0.000000   -0.000000   -0.046834
    3.300000   16.445658   19.107554   18.226130    0.000000   -0.000000   -0.031691
    3.400000   16.395315   18.270694   18.145212    0.000000   -0.000000    0.136218
    3.500000   16.832733   17.403371   17.902658    0.000000    0.000000    0.229621
    3.600000   17.887109   16.594252   17.878070   -0.000000    0.000000    0.067722
    3.700000   18.865275   15.846011   18.012514   -0.000000    0.000000   -0.177774
    3.800000   19.063223   15.410915   17.878009   -0.000000    0.000000   -0.273607
    3.900000   18.675066   15.658030   17.384772   -0.000000    0.000000   -0.235391
    4.000000   18.414704   16.509759   16.948681   -0.000000    0.000000   -0.148932
    4.100000   18.416777   17.294283   16.685240   -0.000000   -0.000000   -0.010399
    4.200000   18.192374   17.660497   16.373258   -0.000000   -0.000000    0.156699
    4.300000   17.351597   18.009863   16.113879    0.000000   -0.000000    0.292642
    4.400000   16.086609   18.270713   16.067418    0.000000   -0.000000    0.361319
    4.500000   15.212085   17.810729   15.983145    0.000000   -0.000000    0.323653
    4.600000   15.387236   16.892412   15.575956    0.000000   -0.000000    0.196312
    4.700000   16.220172   16.216021   15.011195    0.000000   -0.000000    0.061107
    4.800000   16.710695   15.832802   14.780679   -0.000000   -0.000000   -0.036728
    4.900000   16.424048   15.683084   15.001922   -0.000000   -0.000000   -0.102414
    5.000000   15.710979   15.838001   15.133326    0.000000   -0.000000   -0.136899
    5.100000   15.136229   15.929843   14.786968    0.000000   -0.000000   -0.138512
    5.200000   15.015572   15.474735   14.121320    0.000000   -0.000000   -0.114955
    5.300000   15.250254   14.620720   13.316502   -0.000000   -0.000000   -0.058251
    5.400000   15.409324   13.751858   12.398640   -0.000000   -0.000000    0.024443
    5.500000   15.079380   12.862239   11.511478   -0.000000   -0.000000    0.085278
    5.600000   14.310482   11.958576   11.048907   -0.000000   -0.000000    0.083401
    5.700000   13.453731   11.277925   11.255899   -0.000000   -0.000000    0.022525
    5.800000   12.550937   10.823221   11.775563   -0.000000    0.000000   -0.053014
    5.900000   11.438741   10.379300   12.070861   -0.000000    0.000000   -0.084291
    6.000000   10.211896    9.790866   11.991163   -0.000000    0.000000   -0.060022
    6.100000    9.084729    8.988324   11.487789   -0.000000    0.000000   -0.026939
    6.200000    8.196206    8.031347   10.468090   -0.000000    0.000000   -0.004247
    6.300000    7.627747    7.161853    9.240697   -0.000000    0.000000    0.028373
    6.400000    7.303970    6.623417    8.326143   -0.000000    0.000000    0.055064
    6.500000    7.039196    6.412162    7.865275   -0.000000    0.000000    0.043237
    6.600000    6.790858    6.324925    7.679767   -0.000000    0.000000    0.007249
    6.700000    6.624052    6.157783    7.640017   -0.000000    0.000000   -0.022403
    6.800000    6.494843    5.822405    7.595137   -0.000000    0.000000   -0.034217
    6.900000    6.283326    5.390761    7.286239   -0.000000    0.000000   -0.038899
    7.000000    5.953011    5.039766    6.659719   -0.000000    0.000000   -0.050061
    7.100000    5.582354    4.851819    5.918616   -0.000000    0.000000   -0.045671
    7.200000    5.243482    4.756893    5.272361   -0.000000    0.000000   -0.004562
    7.300000    4.949167    4.677275    4.836036   -0.000000    0.000000    0.038846
    7.400000    4.722603    4.587672    4.633481   -0.000000   -0.000000    0.037871
    7.500000    4.588713    4.472341    4.569933   -0.000000    0.000000    0.000842
    7.600000    4.489275    4.316693    4.475247   -0.000000    0.000000   -0.025557
    7.700000    4.316858    4.165854    4.294178   -0.000000    0.000000   -0.020749
    7.800000    4.073677    4.109504    4.137472    0.000000    0.000000   -0.002560
    7.900000    3.846688    4.182466    4.082943    0.000000   -0.000000    0.007238
    8.000000    3.635847    4.313407    4.032016    0.000000   -0.000000    0.006244
    8.100000    3.408793    4.410749    3.844546    0.000000   -0.000000    0.005084
    8.200000    3.244306    4.473313    3.557646    0.000000   -0.000000    0.006186
    8.300000    3.269117    4.536223    3.314640    0.000000   -0.000000    0.001482
    8.400000    3.509229    4.540032    3.142435    0.000000   -0.000000   -0.011491
    8.500000    3.821965    4.367575    2.992238    0.000000   -0.000000   -0.020293
    8.600000    3.990520    4.045139    2.885099    0.000000   -0.000000   -0.013212
    8.700000    3.922763    3.743881    2.850827   -0.000000   -0.000000    0.000781
    8.800000    3.724391    3.573564    2.838582   -0.000000   -0.000000    0.006276
    8.900000    3.570741    3.533379    2.788949   -0.000000   -0.000000    0.003749
    9.000000    3.550023    3.570373    2.728119    0.000000   -0.000000    0.000087
    9.100000    3.627916    3.583960    2.722317   -0.000000   -0.000000   -0.002415
    9.200000    3.670330    3.497780    2.784683   -0.000000   -0.000000    0.005380
    9.300000    3.550864    3.346022    2.880215   -0.000000   -0.000000    0.026288
    9.400000    3.294872    3.226413    2.951798   -0.000000   -0.000000    0.036471
    9.500000    3.022903    3.203494    2.928494    0.000000   -0.000000    0.017254
    9.600000    2.813352    3.258722    2.793159    0.000000   -0.000000   -0.014118
    9.700000    2.687025    3.328102    2.640663    0.000000   -0.000000   -0.033117
    9.800000    2.633336    3.349399    2.577828    0.000000   -0.000000   -0.036167
    9.900000    2.630829    3.274580    2.577999    0.000000   -0.000000   -0.029869
   10.000000    2.665633    3.129433    2.545896    0.000000   -0.000000   -0.019704
   10.100000    2.726808    2.991403    2.475478    0.000000   -0.000000   -0.009460
   10.200000    2.794050    2.880570    2.418243    0.000000   -0.000000    0.002187
   10.300000    2.831332    2.775423    2.375813   -0.000000   -0.000000    0.019624
   10.500000    2.733066    2.699769    2.318574   -0.000000   -0.000000    0.033051
   11.000000    2.844118    2.979067    2.537101    0.000000   -0.000000   -0.009640
   11.500000    2.830669    2.826004    2.213646    0.000000   -0.000000    0.017735
   12.000000    2.315780    2.369524    1.967516    0.000000   -0.000000   -0.010487
   12.500000    1.728274    1.760481    1.710031    0.000000   -0.000000   -0.009791
   13.000000    1.596999    1.566233    1.488558   -0.000000   -0.000000    0.012899
   13.500000    1.372760    1.435882    1.320739    0.000000   -0.000000   -0.007851
   14.000000    1.378973    1.384650    1.195370    0.000000   -0.000000    0.031340
   14.500000    1.040873    1.193621    1.233912    0.000000    0.000000   -0.020298
   15.000000    0.915401    1.007980    1.007299    0.000000   -0.000000    0.013995
   15.500000    1.079540    1.031212    1.058766   -0.000000    0.000000   -0.007453
   16.000000    1.196174    1.056354    1.199161   -0.000000    0.000000   -0.000251
   16.500000    1.323506    1.089470    1.498059   -0.000000    0.000000    0.005907
```

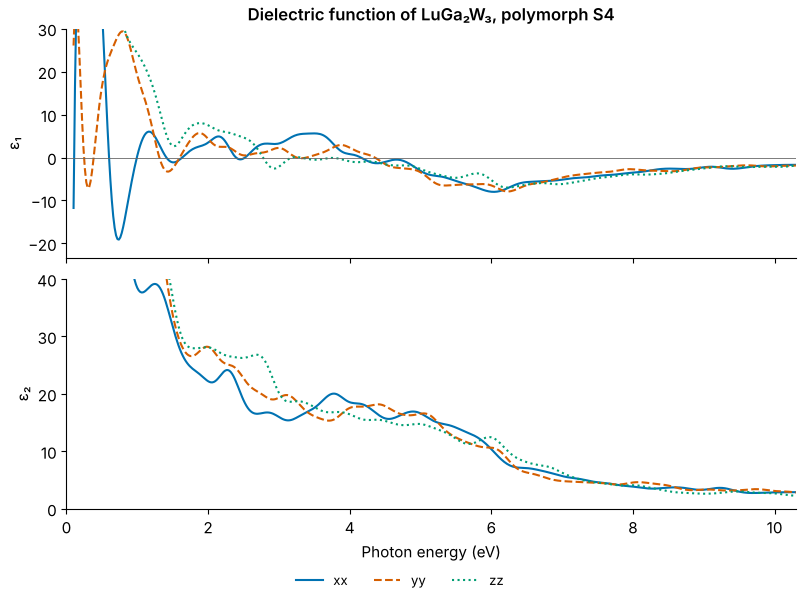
The real (top) and imaginary (bottom) diagonal parts of the dielectric tensor from independent transitions in r²SCAN+rVV10, with the free electrons' term. It is drawn from 0.1 eV, with the scales cut.

The table gives the tensor that results, in the axes above, each value as a mean over 0.02 eV. The complex index is n + ik = √ε, the absorption coefficient is α = 4πk/λ, and the reflectance face on is |(√ε − 1)/(√ε + 1)|². In the table n, k and α are those of the mean of the tensor's diagonal, and R is the mean over its three principal polarisations.

| Energy (eV) | ε₁ xx | ε₁ yy | ε₁ zz | ε₁ xz | ε₂ xx | ε₂ yy | ε₂ zz | ε₂ xz | n | k | α (1/µm) | R (%) |
| --- | --- | --- | --- | --- | --- | --- | --- | --- | --- | --- | --- | --- |
| 0.2 | 63.62 | 16.63 | 58.87 | 1.47 | 145.47 | 207.75 | 91.97 | -2.50 | 10.046 | 7.386 | 14.97 | 76.6 |
| 0.3 | 67.89 | -7.11 | 48.84 | 3.51 | 124.48 | 128.36 | 72.98 | 1.35 | 8.693 | 6.247 | 19.00 | 74.0 |
| 0.4 | 60.41 | 2.56 | 44.91 | 0.75 | 124.08 | 79.52 | 59.10 | 4.25 | 8.082 | 5.418 | 21.96 | 71.1 |
| 0.5 | 35.16 | 16.43 | 45.47 | -2.89 | 129.46 | 60.96 | 53.61 | 3.19 | 7.743 | 5.253 | 26.62 | 69.3 |
| 0.6 | 0.40 | 23.33 | 43.62 | -3.95 | 115.88 | 54.56 | 54.67 | -0.05 | 7.098 | 5.286 | 32.14 | 68.9 |
| 0.7 | -18.11 | 27.36 | 37.35 | -2.39 | 84.83 | 51.77 | 55.76 | -2.53 | 6.384 | 5.022 | 35.63 | 68.5 |
| 0.8 | -16.22 | 29.35 | 30.74 | 0.01 | 58.13 | 53.71 | 53.58 | -2.97 | 5.986 | 4.606 | 37.34 | 67.4 |
| 0.9 | -7.40 | 25.63 | 26.75 | 1.58 | 44.02 | 57.29 | 50.40 | -1.83 | 5.819 | 4.345 | 39.63 | 65.7 |
| 1.0 | 0.43 | 19.12 | 24.26 | 1.83 | 38.46 | 57.26 | 48.68 | -0.43 | 5.696 | 4.225 | 42.82 | 64.2 |
| 1.1 | 5.15 | 13.86 | 21.37 | 1.40 | 37.79 | 55.60 | 48.27 | 0.37 | 5.593 | 4.221 | 47.06 | 63.6 |
| 1.2 | 5.82 | 7.73 | 17.42 | 0.99 | 38.90 | 53.99 | 48.19 | 0.71 | 5.407 | 4.349 | 52.89 | 63.9 |
| 1.3 | 3.36 | 0.69 | 11.92 | 0.61 | 38.79 | 49.14 | 47.34 | 1.00 | 5.036 | 4.477 | 58.98 | 64.4 |
| 1.4 | 0.27 | -3.08 | 5.85 | 0.01 | 36.07 | 41.11 | 43.50 | 1.13 | 4.542 | 4.429 | 62.84 | 64.0 |
| 1.5 | -1.12 | -2.54 | 2.71 | -0.59 | 31.72 | 33.79 | 36.78 | 0.77 | 4.110 | 4.148 | 63.07 | 62.1 |
| 1.6 | -0.47 | 0.01 | 3.75 | -0.71 | 27.84 | 29.17 | 30.97 | 0.11 | 3.902 | 3.758 | 60.95 | 59.2 |
| 1.7 | 0.97 | 2.83 | 6.21 | -0.31 | 25.43 | 26.95 | 28.40 | -0.33 | 3.903 | 3.449 | 59.43 | 56.7 |
| 1.8 | 2.11 | 5.04 | 7.68 | 0.17 | 24.19 | 26.67 | 27.93 | -0.27 | 3.979 | 3.300 | 60.20 | 55.5 |
| 1.9 | 2.69 | 5.66 | 8.00 | 0.35 | 23.23 | 27.66 | 28.02 | 0.05 | 4.019 | 3.272 | 63.01 | 55.3 |
| 2.0 | 3.47 | 4.36 | 7.51 | 0.25 | 22.20 | 28.19 | 28.09 | 0.32 | 3.986 | 3.282 | 66.52 | 55.2 |
| 2.1 | 4.68 | 2.83 | 6.63 | 0.07 | 22.21 | 27.07 | 27.68 | 0.42 | 3.924 | 3.269 | 69.57 | 55.0 |
| 2.2 | 4.55 | 2.49 | 6.08 | -0.10 | 23.58 | 25.61 | 26.95 | 0.42 | 3.881 | 3.270 | 72.91 | 55.0 |
| 2.3 | 2.22 | 2.27 | 5.75 | -0.24 | 24.03 | 25.05 | 26.54 | 0.35 | 3.798 | 3.318 | 77.36 | 55.4 |
| 2.4 | -0.07 | 1.25 | 5.24 | -0.32 | 21.94 | 24.34 | 26.35 | 0.24 | 3.636 | 3.329 | 80.98 | 55.5 |
| 2.5 | -0.23 | 0.51 | 4.67 | -0.37 | 18.90 | 22.73 | 26.26 | 0.16 | 3.488 | 3.244 | 82.19 | 54.6 |
| 2.6 | 1.18 | 0.71 | 3.79 | -0.47 | 16.99 | 21.23 | 26.57 | 0.02 | 3.433 | 3.145 | 82.88 | 53.4 |
| 2.7 | 2.62 | 1.03 | 1.94 | -0.44 | 16.53 | 20.38 | 26.80 | -0.27 | 3.405 | 3.119 | 85.36 | 52.8 |
| 2.8 | 3.22 | 1.23 | -0.65 | -0.12 | 16.73 | 19.59 | 25.79 | -0.48 | 3.318 | 3.120 | 88.55 | 52.8 |
| 2.9 | 3.17 | 1.82 | -2.42 | 0.22 | 16.62 | 19.03 | 23.09 | -0.31 | 3.198 | 3.061 | 89.98 | 52.3 |
| 3.0 | 3.27 | 2.23 | -2.16 | 0.24 | 15.98 | 19.33 | 20.18 | 0.00 | 3.134 | 2.951 | 89.73 | 51.4 |
| 3.1 | 4.00 | 1.58 | -0.79 | 0.06 | 15.42 | 19.79 | 18.76 | 0.09 | 3.135 | 2.869 | 90.15 | 50.4 |
| 3.2 | 4.93 | 0.41 | 0.06 | 0.01 | 15.56 | 19.29 | 18.66 | 0.01 | 3.141 | 2.840 | 92.10 | 50.2 |
| 3.3 | 5.44 | -0.16 | 0.02 | 0.08 | 16.20 | 18.02 | 18.69 | 0.03 | 3.122 | 2.825 | 94.48 | 50.2 |
| 3.4 | 5.57 | 0.04 | -0.32 | 0.03 | 16.85 | 16.84 | 18.33 | 0.16 | 3.098 | 2.799 | 96.45 | 50.0 |
| 3.5 | 5.61 | 0.53 | -0.52 | -0.14 | 17.56 | 16.11 | 17.70 | 0.14 | 3.090 | 2.771 | 98.28 | 49.8 |
| 3.6 | 5.37 | 1.04 | -0.42 | -0.18 | 18.62 | 15.62 | 17.07 | -0.03 | 3.100 | 2.759 | 100.67 | 49.6 |
| 3.7 | 4.32 | 1.77 | -0.15 | -0.06 | 19.71 | 15.34 | 16.79 | -0.12 | 3.112 | 2.776 | 104.10 | 49.6 |
| 3.8 | 2.61 | 2.62 | -0.13 | 0.03 | 20.00 | 15.69 | 16.83 | -0.06 | 3.106 | 2.818 | 108.55 | 49.9 |
| 3.9 | 1.28 | 2.89 | -0.48 | 0.00 | 19.29 | 16.69 | 16.79 | 0.00 | 3.071 | 2.864 | 113.20 | 50.5 |
| 4.0 | 0.80 | 2.30 | -0.89 | -0.04 | 18.54 | 17.55 | 16.44 | -0.04 | 3.021 | 2.898 | 117.47 | 50.9 |
| 4.1 | 0.42 | 1.48 | -1.08 | 0.00 | 18.34 | 17.78 | 15.90 | -0.11 | 2.968 | 2.922 | 121.41 | 51.2 |
| 4.2 | -0.37 | 0.93 | -0.99 | 0.11 | 18.09 | 17.78 | 15.50 | -0.13 | 2.914 | 2.938 | 125.09 | 51.4 |
| 4.3 | -1.12 | 0.43 | -0.92 | 0.22 | 17.35 | 17.98 | 15.46 | -0.05 | 2.864 | 2.956 | 128.82 | 51.6 |
| 4.4 | -1.33 | -0.46 | -1.17 | 0.25 | 16.39 | 18.18 | 15.49 | 0.11 | 2.805 | 2.975 | 132.68 | 51.9 |
| 4.5 | -1.02 | -1.53 | -1.56 | 0.16 | 15.73 | 17.87 | 15.29 | 0.26 | 2.737 | 2.977 | 135.78 | 52.0 |
| 4.6 | -0.58 | -2.21 | -1.81 | -0.01 | 15.71 | 17.15 | 14.92 | 0.32 | 2.689 | 2.960 | 138.03 | 51.9 |
| 4.7 | -0.53 | -2.45 | -1.85 | -0.16 | 16.18 | 16.57 | 14.61 | 0.26 | 2.670 | 2.957 | 140.84 | 51.9 |
| 4.8 | -1.07 | -2.58 | -1.85 | -0.25 | 16.71 | 16.30 | 14.56 | 0.15 | 2.658 | 2.983 | 145.11 | 52.3 |
| 4.9 | -2.04 | -2.80 | -2.08 | -0.25 | 16.92 | 16.31 | 14.71 | 0.01 | 2.631 | 3.038 | 150.88 | 53.0 |
| 5.0 | -3.12 | -3.42 | -2.65 | -0.17 | 16.61 | 16.55 | 14.75 | -0.08 | 2.568 | 3.109 | 157.53 | 54.1 |
| 5.1 | -3.89 | -4.63 | -3.29 | -0.10 | 15.88 | 16.48 | 14.46 | -0.09 | 2.466 | 3.164 | 163.57 | 55.2 |
| 5.2 | -4.22 | -5.87 | -3.76 | -0.08 | 15.20 | 15.59 | 14.01 | -0.08 | 2.346 | 3.182 | 167.71 | 55.9 |
| 5.3 | -4.46 | -6.47 | -4.16 | -0.05 | 14.82 | 14.26 | 13.54 | -0.11 | 2.241 | 3.170 | 170.30 | 56.4 |
| 5.4 | -4.90 | -6.48 | -4.55 | 0.03 | 14.55 | 13.16 | 12.96 | -0.11 | 2.151 | 3.152 | 172.52 | 56.7 |
| 5.5 | -5.47 | -6.37 | -4.72 | 0.10 | 14.13 | 12.41 | 12.19 | -0.04 | 2.064 | 3.127 | 174.32 | 56.9 |
| 5.6 | -5.96 | -6.29 | -4.46 | 0.07 | 13.59 | 11.84 | 11.49 | 0.08 | 1.993 | 3.089 | 175.31 | 56.9 |
| 5.7 | -6.44 | -6.26 | -3.95 | -0.05 | 13.07 | 11.36 | 11.29 | 0.11 | 1.948 | 3.057 | 176.59 | 56.7 |
| 5.8 | -7.02 | -6.22 | -3.69 | -0.13 | 12.45 | 10.93 | 11.67 | 0.01 | 1.915 | 3.051 | 179.37 | 57.0 |
| 5.9 | -7.61 | -6.18 | -4.12 | -0.07 | 11.55 | 10.70 | 12.28 | -0.09 | 1.870 | 3.077 | 184.01 | 57.9 |
| 6.0 | -7.97 | -6.49 | -5.25 | 0.02 | 10.37 | 10.64 | 12.43 | -0.08 | 1.784 | 3.123 | 189.92 | 59.5 |
| 6.1 | -7.88 | -7.25 | -6.43 | 0.04 | 9.07 | 10.21 | 11.70 | 0.00 | 1.642 | 3.144 | 194.39 | 61.3 |
| 6.2 | -7.35 | -7.85 | -6.98 | 0.00 | 7.99 | 9.07 | 10.44 | 0.02 | 1.480 | 3.096 | 194.57 | 62.6 |
| 6.3 | -6.61 | -7.73 | -6.90 | -0.02 | 7.35 | 7.69 | 9.32 | 0.01 | 1.359 | 2.988 | 190.77 | 62.6 |
| 6.4 | -6.00 | -7.07 | -6.58 | -0.02 | 7.14 | 6.74 | 8.58 | 0.01 | 1.303 | 2.872 | 186.31 | 61.7 |
| 6.5 | -5.71 | -6.44 | -6.29 | -0.04 | 7.07 | 6.31 | 8.11 | 0.00 | 1.283 | 2.792 | 183.91 | 60.7 |
| 6.6 | -5.62 | -6.07 | -6.07 | -0.04 | 6.91 | 6.04 | 7.77 | -0.02 | 1.260 | 2.740 | 183.30 | 60.2 |
| 6.7 | -5.54 | -5.82 | -5.95 | -0.03 | 6.65 | 5.67 | 7.54 | -0.04 | 1.227 | 2.697 | 183.15 | 60.1 |
| 6.8 | -5.45 | -5.47 | -6.03 | -0.02 | 6.35 | 5.27 | 7.32 | -0.04 | 1.188 | 2.657 | 183.14 | 60.1 |
| 6.9 | -5.34 | -5.04 | -6.19 | -0.02 | 6.02 | 4.98 | 6.88 | -0.05 | 1.140 | 2.613 | 182.72 | 60.1 |
| 7.0 | -5.15 | -4.64 | -6.18 | 0.00 | 5.69 | 4.82 | 6.27 | -0.07 | 1.095 | 2.554 | 181.18 | 59.8 |
| 7.1 | -4.92 | -4.31 | -5.96 | 0.06 | 5.44 | 4.74 | 5.72 | -0.07 | 1.065 | 2.489 | 179.14 | 59.1 |
| 7.2 | -4.75 | -4.06 | -5.68 | 0.11 | 5.27 | 4.70 | 5.30 | 0.00 | 1.046 | 2.434 | 177.62 | 58.4 |
| 7.3 | -4.65 | -3.87 | -5.39 | 0.07 | 5.07 | 4.64 | 4.95 | 0.08 | 1.024 | 2.384 | 176.42 | 58.0 |
| 7.4 | -4.50 | -3.69 | -5.07 | -0.01 | 4.81 | 4.56 | 4.69 | 0.10 | 1.005 | 2.330 | 174.78 | 57.3 |
| 7.5 | -4.28 | -3.53 | -4.79 | -0.07 | 4.61 | 4.50 | 4.54 | 0.06 | 0.998 | 2.280 | 173.29 | 56.4 |
| 7.6 | -4.13 | -3.41 | -4.60 | -0.06 | 4.49 | 4.43 | 4.40 | -0.01 | 0.990 | 2.242 | 172.70 | 55.8 |
| 7.7 | -4.03 | -3.25 | -4.42 | -0.02 | 4.32 | 4.29 | 4.23 | -0.03 | 0.972 | 2.201 | 171.80 | 55.4 |
| 7.8 | -3.87 | -2.98 | -4.19 | 0.01 | 4.11 | 4.22 | 4.08 | -0.01 | 0.964 | 2.146 | 169.69 | 54.4 |
| 7.9 | -3.67 | -2.74 | -3.97 | -0.01 | 3.96 | 4.36 | 4.06 | 0.02 | 0.981 | 2.103 | 168.43 | 53.0 |
| 8.0 | -3.52 | -2.73 | -3.91 | -0.03 | 3.85 | 4.57 | 4.09 | 0.01 | 0.995 | 2.093 | 169.71 | 52.5 |
| 8.1 | -3.37 | -2.89 | -3.97 | -0.03 | 3.68 | 4.62 | 3.99 | -0.01 | 0.980 | 2.091 | 171.64 | 52.9 |
| 8.2 | -3.13 | -3.02 | -3.98 | -0.02 | 3.54 | 4.51 | 3.77 | -0.03 | 0.951 | 2.069 | 171.98 | 53.1 |
| 8.3 | -2.86 | -3.07 | -3.89 | -0.01 | 3.51 | 4.36 | 3.52 | -0.03 | 0.932 | 2.036 | 171.25 | 52.8 |
| 8.4 | -2.66 | -3.11 | -3.77 | 0.01 | 3.58 | 4.23 | 3.28 | -0.03 | 0.921 | 2.008 | 170.92 | 52.4 |
| 8.5 | -2.58 | -3.18 | -3.59 | 0.02 | 3.68 | 4.03 | 3.05 | -0.03 | 0.904 | 1.984 | 170.92 | 52.4 |
| 8.6 | -2.61 | -3.17 | -3.35 | 0.04 | 3.72 | 3.72 | 2.87 | -0.01 | 0.880 | 1.954 | 170.29 | 52.4 |
| 8.7 | -2.67 | -2.99 | -3.11 | 0.03 | 3.66 | 3.41 | 2.79 | 0.02 | 0.859 | 1.913 | 168.69 | 52.0 |
| 8.8 | -2.66 | -2.70 | -2.92 | 0.00 | 3.48 | 3.25 | 2.73 | 0.04 | 0.846 | 1.864 | 166.24 | 51.1 |
| 8.9 | -2.50 | -2.43 | -2.74 | -0.03 | 3.32 | 3.25 | 2.66 | 0.02 | 0.849 | 1.811 | 163.33 | 49.5 |
| 9.0 | -2.26 | -2.31 | -2.53 | -0.02 | 3.31 | 3.33 | 2.61 | -0.01 | 0.872 | 1.768 | 161.29 | 47.7 |
| 9.1 | -2.14 | -2.29 | -2.31 | 0.00 | 3.47 | 3.34 | 2.63 | -0.02 | 0.900 | 1.749 | 161.28 | 46.3 |
| 9.2 | -2.26 | -2.24 | -2.14 | 0.03 | 3.63 | 3.25 | 2.72 | 0.00 | 0.916 | 1.747 | 162.89 | 45.7 |
| 9.3 | -2.50 | -2.12 | -2.04 | 0.02 | 3.56 | 3.18 | 2.86 | 0.04 | 0.915 | 1.748 | 164.78 | 45.6 |
| 9.4 | -2.62 | -1.98 | -2.06 | -0.03 | 3.28 | 3.17 | 2.98 | 0.05 | 0.902 | 1.741 | 165.92 | 45.7 |
| 9.5 | -2.52 | -1.87 | -2.15 | -0.06 | 2.97 | 3.22 | 3.01 | 0.02 | 0.889 | 1.724 | 165.96 | 45.7 |
| 9.6 | -2.30 | -1.82 | -2.21 | -0.06 | 2.78 | 3.31 | 2.93 | -0.03 | 0.884 | 1.701 | 165.46 | 45.3 |
| 9.7 | -2.07 | -1.87 | -2.20 | -0.03 | 2.74 | 3.40 | 2.82 | -0.05 | 0.887 | 1.683 | 165.48 | 44.8 |
| 9.8 | -1.91 | -2.00 | -2.14 | 0.01 | 2.77 | 3.38 | 2.76 | -0.05 | 0.887 | 1.674 | 166.27 | 44.4 |
| 9.9 | -1.82 | -2.07 | -2.12 | 0.02 | 2.82 | 3.23 | 2.74 | -0.03 | 0.879 | 1.666 | 167.17 | 44.3 |
| 10.0 | -1.77 | -2.02 | -2.15 | 0.02 | 2.85 | 3.09 | 2.67 | -0.01 | 0.868 | 1.653 | 167.55 | 44.3 |
| 10.1 | -1.73 | -1.94 | -2.15 | 0.02 | 2.86 | 3.02 | 2.52 | -0.01 | 0.856 | 1.636 | 167.45 | 44.2 |
| 10.2 | -1.70 | -1.92 | -2.05 | 0.03 | 2.88 | 2.96 | 2.36 | 0.00 | 0.846 | 1.615 | 166.94 | 44.0 |
| 10.5 | -1.71 | -1.47 | -1.63 | -0.03 | 2.82 | 2.75 | 2.37 | 0.05 | 0.863 | 1.532 | 163.08 | 40.8 |
| 11.0 | -1.55 | -1.67 | -1.60 | 0.03 | 2.65 | 3.08 | 2.44 | -0.03 | 0.882 | 1.544 | 172.13 | 40.6 |
| 11.5 | -1.57 | -2.05 | -1.57 | 0.00 | 2.82 | 2.77 | 2.18 | 0.02 | 0.832 | 1.555 | 181.29 | 42.4 |
| 12.0 | -1.95 | -1.94 | -1.52 | 0.00 | 2.39 | 2.41 | 1.93 | -0.02 | 0.733 | 1.530 | 186.13 | 45.1 |
| 12.5 | -1.83 | -1.85 | -1.35 | 0.01 | 1.79 | 1.86 | 1.70 | 0.00 | 0.622 | 1.435 | 181.86 | 46.8 |
| 13.0 | -1.56 | -1.64 | -1.29 | 0.02 | 1.60 | 1.47 | 1.46 | 0.01 | 0.561 | 1.347 | 177.46 | 47.1 |
| 13.5 | -1.22 | -1.22 | -0.97 | -0.02 | 1.33 | 1.40 | 1.31 | -0.02 | 0.559 | 1.205 | 164.81 | 42.3 |
| 14.0 | -1.17 | -1.07 | -0.87 | 0.01 | 1.41 | 1.47 | 1.28 | 0.03 | 0.589 | 1.176 | 166.87 | 39.6 |
| 14.5 | -0.99 | -1.14 | -0.61 | -0.01 | 1.08 | 1.28 | 1.22 | -0.02 | 0.543 | 1.099 | 161.51 | 39.4 |
| 15.0 | -0.73 | -0.79 | -0.61 | 0.00 | 0.88 | 0.97 | 1.05 | 0.02 | 0.495 | 0.978 | 148.65 | 38.1 |
| 15.5 | -0.38 | -0.67 | -0.28 | 0.01 | 1.10 | 1.04 | 1.07 | -0.01 | 0.598 | 0.894 | 140.49 | 28.8 |
| 16.0 | -0.43 | -0.48 | -0.20 | 0.00 | 1.16 | 1.01 | 1.12 | 0.00 | 0.628 | 0.874 | 141.80 | 26.6 |
| 16.5 | -0.50 | -0.51 | -0.16 | -0.02 | 1.15 | 1.13 | 1.44 | 0.00 | 0.675 | 0.920 | 153.83 | 26.7 |

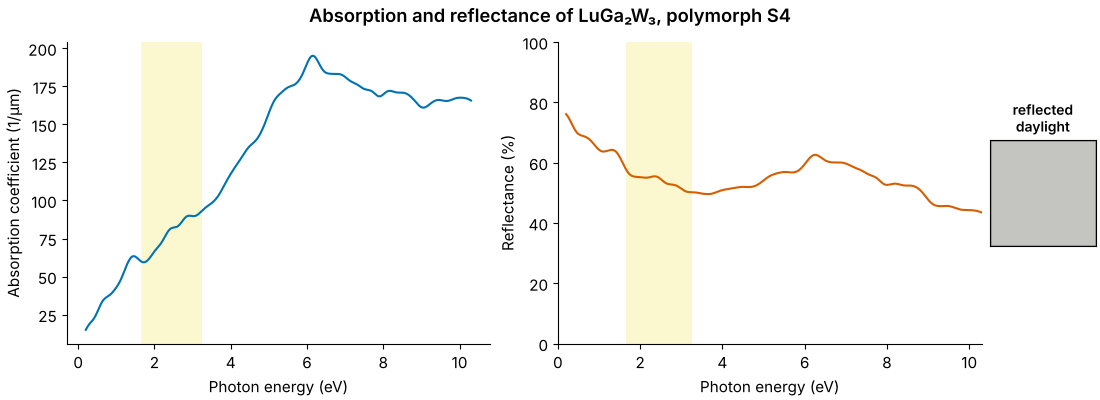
The absorption coefficient of the mean permittivity (left), and the reflectance face on as a mean over polarisations, smoothed by 0.05 eV (middle). Yellow marks the visible range. The square is the colour of reflected daylight.

Reflected daylight has the CIELAB coordinates L* 79, a* -1, b* 2, which is light grey.

#### Energy loss and films

A fast electron loses energy in proportion to −Im(1/ε), which peaks at a plasmon, where ε₁ passes through zero. A peak at which ε₁ stays far from zero comes from transitions between bands, and the main plasmon can lie above the range shown. Local fields, which are left out, move such peaks. The curve is highest near the end of its range, and isn't reliable there, since local fields can damp such a rise strongly and the calculated bands are running out.

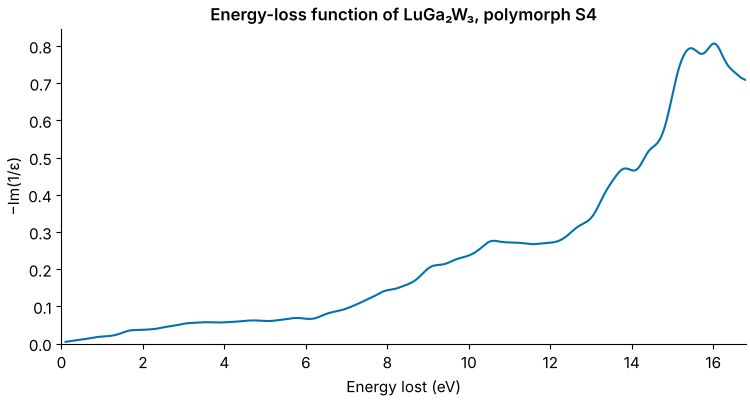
The loss function of the mean permittivity, as fast electrons would see it at small angles, smoothed by 0.1 eV.

| Peak (eV) | −Im(1/ε) | ε₁ there | ε₂ there |
| --- | --- | --- | --- |
| 16.02 | 0.81 | -0.36 | 1.10 |

A free-standing film of thickness d passes the share |(1 − r²) e^(iδ) / (1 − r² e^(2iδ))|² of the light, with r = (√ε − 1)/(√ε + 1) and δ = 2π √ε d/λ. The table gives it in %, for the mean permittivity.

| Wavelength (nm) | 5 nm | 20 nm | 50 nm |
| --- | --- | --- | --- |
| 193 | 32.6 | 2.1 | 0.0 |
| 248 | 23.9 | 2.1 | 0.0 |
| 355 | 32.4 | 5.7 | 0.3 |
| 405 | 34.5 | 6.5 | 0.5 |
| 486 | 34.2 | 6.5 | 0.6 |
| 589 | 35.2 | 7.2 | 1.0 |
| 656 | 37.6 | 8.2 | 1.4 |
| 1064 | 34.5 | 7.0 | 1.5 |
| 1550 | 40.9 | 9.5 | 2.4 |
| 2500 | 43.0 | 10.3 | 2.8 |

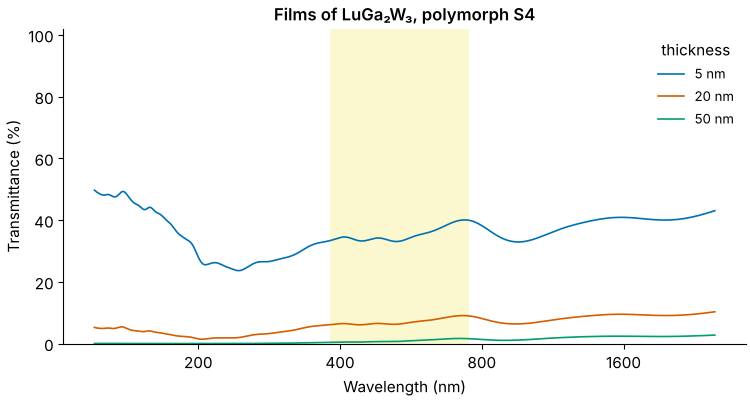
The transmittance of free-standing films of fine grains. Yellow marks the visible range.

#### Error bars

Each value was found again on each mesh alone. Its error bar is their standard deviation. The meshes are close to each other, and all have the same count along a₃, so that covers only part of the sampling's error, and not the smearing, the functional or the assumed damping. Every mesh has the carriers' plasma energies, whose own error is left out.

|  | Value | 2×2×2 | 3×2×2 | 3×3×2 | ± |
| --- | --- | --- | --- | --- | --- |
| Reflectance at 193 nm (%) | 61.4 | 62.5 | 61.2 | 60.4 | 1.1 |
| Reflectance at 450 nm (%) | 52.8 | 52.3 | 52.5 | 53.3 | 0.5 |
| Reflectance at 589 nm (%) | 55.0 | 54.1 | 55.2 | 55.8 | 0.9 |
| Reflectance at 1550 nm (%) | 67.4 | 67.4 | 67.9 | 67.3 | 0.4 |

#### Limits

n, k, α, the loss function and the films use the plain mean of ε, which is rough wherever ε₁ has unlike signs along the axes.



Further known sources of error: the limited number of empty bands.

## Fermi surface and conduction of LuGa2W3 (S4)

The bands are VASP's, in r²SCAN, with a Hubbard U where the polymorph has one.

The values are those of state S4, which stands for the polymorph.

The cell, in Å, is the one relaxed in r²SCAN+rVV10, with 48 atoms. Tensors are in its Cartesian frame.

```
    0.0000    -6.5656     0.0000
   -8.7957     3.2828     0.0000
   -2.2072     3.2828   -14.1962
```

The density was found in r²SCAN without spin polarisation or U, in VASP, with plane waves to 500 eV on a 5×5×5 mesh. The levels were then calculated on an 8×8×8 mesh, at 150 distinct points, and BoltzTraP2's Fourier series carried them to an 81×55×35 one. All that took 12461 s on 60 CPUs (Intel Xeon). These are the levels of the 8 bands that come nearest to the Fermi level, in eV from VASP's value of it, at the 120 points where one is nearest.

| k | Band 369 | Band 370 | Band 371 | Band 372 | Band 373 | Band 374 | Band 375 | Band 376 |
| --- | --- | --- | --- | --- | --- | --- | --- | --- |
| (0.25, 0.375, 0) | −0.373 | −0.228 | 0.002 | 0.145 | 0.342 | 0.469 | 0.535 | 0.648 |
| (−0.25, 0.375, 0.125) | −0.509 | −0.400 | −0.264 | 0.003 | 0.184 | 0.249 | 0.282 | 0.328 |
| (0, −0.375, 0.125) | −0.393 | −0.136 | 0.004 | 0.064 | 0.365 | 0.423 | 0.447 | 0.753 |
| (0.375, 0.125, 0.25) | −0.577 | −0.545 | −0.483 | −0.189 | 0.004 | 0.247 | 0.417 | 0.430 |
| (0.375, 0.5, 0.125) | −0.581 | −0.560 | −0.356 | −0.290 | −0.005 | 0.166 | 0.362 | 0.490 |
| (0.25, 0.5, 0.125) | −0.391 | −0.243 | 0.006 | 0.070 | 0.189 | 0.343 | 0.395 | 0.435 |
| (0.25, 0.25, 0.375) | −0.403 | −0.322 | −0.060 | −0.006 | 0.111 | 0.361 | 0.395 | 0.433 |
| (−0.375, 0.375, 0) | −0.797 | −0.483 | −0.388 | −0.252 | 0.007 | 0.115 | 0.307 | 0.520 |
| (0.375, −0.25, 0.25) | −0.770 | −0.672 | −0.482 | −0.159 | −0.007 | 0.230 | 0.278 | 0.442 |
| (0.125, 0.25, 0.125) | −0.297 | −0.176 | −0.062 | 0.009 | 0.211 | 0.308 | 0.424 | 0.602 |
| (−0.25, −0.375, 0.125) | −0.374 | −0.205 | −0.009 | 0.216 | 0.247 | 0.522 | 0.557 | 0.729 |
| (0.25, 0.25, 0) | −0.432 | −0.249 | −0.011 | 0.024 | 0.236 | 0.413 | 0.482 | 0.584 |
| (−0.125, 0.25, 0) | −0.383 | −0.295 | −0.177 | −0.097 | 0.011 | 0.129 | 0.152 | 0.479 |
| (0.5, −0.125, 0.125) | −0.839 | −0.502 | −0.366 | −0.133 | −0.011 | 0.162 | 0.311 | 0.502 |
| (0.5, 0.25, 0) | −0.590 | −0.524 | −0.384 | −0.259 | 0.012 | 0.044 | 0.151 | 0.272 |
| (0.125, 0.375, 0) | −0.221 | −0.160 | −0.078 | −0.012 | 0.367 | 0.489 | 0.632 | 0.707 |
| (0, 0.375, 0.25) | −0.350 | −0.039 | −0.013 | 0.078 | 0.205 | 0.229 | 0.530 | 0.724 |
| (0.375, 0.5, 0.25) | −0.585 | −0.566 | −0.432 | −0.250 | −0.014 | 0.254 | 0.302 | 0.428 |
| (0.125, −0.375, 0.375) | −0.281 | −0.184 | −0.048 | −0.015 | 0.257 | 0.293 | 0.471 | 0.629 |
| (0.5, 0.125, 0) | −0.784 | −0.535 | −0.342 | −0.215 | −0.016 | 0.134 | 0.227 | 0.440 |
| (0.5, 0.5, 0) | −0.598 | −0.526 | −0.400 | −0.329 | −0.210 | 0.016 | 0.526 | 0.658 |
| (0.375, −0.125, 0.25) | −0.756 | −0.685 | −0.491 | −0.163 | −0.016 | 0.253 | 0.336 | 0.436 |
| (0.25, 0.125, 0) | −0.510 | −0.399 | −0.329 | −0.017 | 0.166 | 0.211 | 0.300 | 0.388 |
| (0.125, 0.5, 0) | −0.247 | −0.108 | −0.080 | −0.018 | 0.359 | 0.527 | 0.653 | 0.715 |
| (0, −0.125, 0.125) | −0.444 | −0.368 | −0.186 | −0.126 | −0.088 | −0.020 | 0.308 | 0.437 |
| (0.25, 0.375, 0.375) | −0.441 | −0.020 | 0.047 | 0.063 | 0.163 | 0.182 | 0.362 | 0.410 |
| (0, 0.5, 0) | −0.369 | −0.035 | −0.021 | 0.120 | 0.466 | 0.562 | 0.597 | 0.768 |
| (−0.375, 0, 0.125) | −0.684 | −0.503 | −0.455 | −0.183 | −0.021 | 0.207 | 0.301 | 0.472 |
| (0.125, 0.375, 0.25) | −0.289 | −0.084 | 0.021 | 0.081 | 0.189 | 0.430 | 0.566 | 0.622 |
| (0.25, 0.5, 0.25) | −0.408 | −0.313 | −0.021 | 0.033 | 0.133 | 0.335 | 0.401 | 0.455 |
| (−0.25, 0.375, 0) | −0.490 | −0.407 | −0.266 | −0.022 | 0.193 | 0.247 | 0.258 | 0.347 |
| (−0.25, 0.5, 0.125) | −0.399 | −0.206 | 0.022 | 0.119 | 0.200 | 0.393 | 0.435 | 0.539 |
| (0.25, 0.375, 0.125) | −0.389 | −0.256 | 0.023 | 0.149 | 0.326 | 0.360 | 0.500 | 0.543 |
| (0, 0.5, 0.25) | −0.378 | −0.023 | 0.041 | 0.107 | 0.197 | 0.600 | 0.698 | 0.774 |
| (0.125, −0.375, 0.25) | −0.272 | −0.190 | −0.065 | −0.024 | 0.268 | 0.314 | 0.526 | 0.616 |
| (0.375, 0.5, 0) | −0.571 | −0.543 | −0.373 | −0.248 | 0.025 | 0.151 | 0.440 | 0.617 |
| (0, 0.25, 0) | −0.385 | −0.140 | −0.127 | −0.095 | 0.027 | 0.131 | 0.478 | 0.646 |
| (0.125, −0.375, 0.125) | −0.273 | −0.191 | −0.077 | −0.027 | 0.216 | 0.326 | 0.546 | 0.615 |
| (0, −0.375, 0.25) | −0.445 | −0.125 | 0.028 | 0.118 | 0.289 | 0.364 | 0.594 | 0.777 |
| (0, −0.25, 0.375) | −0.385 | −0.135 | −0.132 | −0.127 | 0.028 | 0.478 | 0.505 | 0.513 |
| (0.25, 0.25, 0.125) | −0.486 | −0.296 | −0.041 | −0.029 | 0.217 | 0.407 | 0.458 | 0.543 |
| (0.125, 0.5, 0.25) | −0.272 | −0.090 | −0.030 | 0.112 | 0.202 | 0.544 | 0.631 | 0.653 |
| (0.125, 0.25, 0.375) | −0.322 | −0.181 | −0.037 | 0.032 | 0.195 | 0.292 | 0.412 | 0.590 |
| (0.25, 0.5, 0) | −0.389 | −0.188 | 0.033 | 0.121 | 0.189 | 0.375 | 0.403 | 0.450 |
| (0.375, −0.375, 0.125) | −0.769 | −0.504 | −0.381 | −0.272 | −0.033 | 0.162 | 0.346 | 0.525 |
| (0.25, 0, 0) | −0.623 | −0.499 | −0.379 | −0.205 | −0.035 | 0.158 | 0.318 | 0.348 |
| (0, 0.375, 0.375) | −0.421 | −0.036 | 0.049 | 0.099 | 0.175 | 0.187 | 0.506 | 0.781 |
| (0, 0.25, 0.125) | −0.358 | −0.126 | −0.097 | −0.046 | −0.037 | 0.298 | 0.410 | 0.579 |
| (0.125, 0.25, 0.25) | −0.363 | −0.180 | −0.037 | 0.061 | 0.155 | 0.297 | 0.391 | 0.562 |
| (0.25, 0.25, 0.25) | −0.448 | −0.325 | −0.062 | −0.038 | 0.161 | 0.378 | 0.412 | 0.472 |
| (0, 0.375, 0.5) | −0.443 | −0.038 | 0.057 | 0.143 | 0.172 | 0.236 | 0.572 | 0.801 |
| (0.375, 0.375, 0.25) | −0.492 | −0.281 | −0.229 | −0.060 | 0.039 | 0.066 | 0.299 | 0.437 |
| (0.125, 0.25, 0) | −0.269 | −0.176 | −0.104 | −0.040 | 0.226 | 0.307 | 0.491 | 0.636 |
| (0, −0.375, 0.375) | −0.452 | −0.080 | 0.040 | 0.154 | 0.196 | 0.315 | 0.685 | 0.771 |
| (0, −0.25, 0.125) | −0.401 | −0.133 | −0.127 | −0.088 | 0.041 | 0.087 | 0.515 | 0.665 |
| (0.375, −0.375, 0.25) | −0.693 | −0.508 | −0.417 | −0.290 | −0.041 | 0.229 | 0.391 | 0.465 |
| (0, 0.25, 0.5) | −0.357 | −0.151 | −0.126 | −0.103 | −0.042 | 0.407 | 0.478 | 0.554 |
| (0, 0.5, 0.5) | −0.224 | −0.042 | 0.117 | 0.192 | 0.206 | 0.592 | 0.609 | 0.618 |
| (0.5, −0.375, 0.25) | −0.843 | −0.486 | −0.391 | −0.117 | −0.043 | 0.135 | 0.363 | 0.459 |
| (0, 0.25, 0.25) | −0.366 | −0.125 | −0.125 | −0.103 | −0.044 | 0.343 | 0.481 | 0.511 |
| (0.375, 0, 0.25) | −0.659 | −0.536 | −0.398 | −0.290 | −0.045 | 0.325 | 0.414 | 0.496 |
| (0.125, 0.5, 0.375) | −0.243 | −0.081 | 0.045 | 0.079 | 0.217 | 0.530 | 0.564 | 0.589 |
| (−0.375, 0.375, 0.125) | −0.734 | −0.473 | −0.435 | −0.226 | 0.046 | 0.099 | 0.283 | 0.480 |
| (0.375, −0.25, 0.125) | −0.783 | −0.639 | −0.482 | −0.192 | −0.047 | 0.169 | 0.257 | 0.421 |
| (0.5, 0.5, 0.125) | −0.606 | −0.525 | −0.400 | −0.329 | −0.185 | 0.049 | 0.440 | 0.689 |
| (0.125, −0.25, 0.125) | −0.394 | −0.370 | −0.202 | −0.122 | 0.051 | 0.133 | 0.154 | 0.588 |
| (0.5, 0.125, 0.25) | −0.670 | −0.581 | −0.435 | −0.275 | −0.106 | 0.052 | 0.147 | 0.373 |
| (0.125, 0.375, 0.375) | −0.234 | −0.079 | 0.052 | 0.142 | 0.175 | 0.447 | 0.524 | 0.576 |
| (0.125, 0, 0.125) | −0.530 | −0.517 | −0.396 | −0.240 | 0.056 | 0.145 | 0.182 | 0.377 |
| (0.125, −0.125, 0.125) | −0.591 | −0.477 | −0.388 | −0.244 | 0.056 | 0.159 | 0.252 | 0.347 |
| (0.125, 0, 0.25) | −0.570 | −0.527 | −0.389 | −0.272 | 0.056 | 0.146 | 0.186 | 0.429 |
| (−0.125, 0.125, 0) | −0.575 | −0.438 | −0.397 | −0.204 | 0.057 | 0.154 | 0.236 | 0.243 |
| (0.125, −0.125, 0.25) | −0.592 | −0.552 | −0.386 | −0.276 | 0.057 | 0.158 | 0.312 | 0.344 |
| (0.125, 0, 0) | −0.549 | −0.442 | −0.409 | −0.202 | 0.058 | 0.143 | 0.183 | 0.271 |
| (0, 0.375, 0.125) | −0.276 | −0.108 | −0.058 | 0.072 | 0.277 | 0.360 | 0.521 | 0.628 |
| (0.125, −0.125, 0.375) | −0.594 | −0.565 | −0.384 | −0.291 | 0.058 | 0.149 | 0.212 | 0.454 |
| (0.125, 0, 0.375) | −0.598 | −0.541 | −0.385 | −0.289 | 0.059 | 0.131 | 0.177 | 0.521 |
| (0.375, 0, 0.125) | −0.659 | −0.578 | −0.372 | −0.228 | −0.060 | 0.353 | 0.459 | 0.481 |
| (0.5, 0.25, 0.125) | −0.601 | −0.524 | −0.414 | −0.292 | −0.076 | −0.060 | 0.104 | 0.181 |
| (0.375, 0.25, 0.25) | −0.471 | −0.295 | −0.269 | −0.074 | 0.061 | 0.108 | 0.313 | 0.408 |
| (0, −0.25, 0.25) | −0.408 | −0.141 | −0.127 | −0.084 | 0.062 | 0.244 | 0.516 | 0.580 |
| (−0.125, 0.375, 0) | −0.265 | −0.189 | −0.101 | −0.063 | 0.181 | 0.323 | 0.541 | 0.692 |
| (0.5, −0.375, 0.125) | −0.824 | −0.492 | −0.422 | −0.155 | −0.063 | 0.100 | 0.326 | 0.408 |
| (0, 0.125, 0) | −0.461 | −0.368 | −0.184 | −0.125 | −0.079 | 0.064 | 0.248 | 0.403 |
| (0.5, 0.125, 0.125) | −0.729 | −0.565 | −0.358 | −0.298 | −0.064 | 0.074 | 0.176 | 0.399 |
| (−0.25, 0.125, 0) | −0.574 | −0.475 | −0.435 | −0.325 | −0.065 | 0.130 | 0.237 | 0.450 |
| (0, 0.375, 0) | −0.308 | −0.108 | −0.088 | 0.066 | 0.330 | 0.399 | 0.543 | 0.646 |
| (0.125, 0.125, 0.25) | −0.472 | −0.383 | −0.187 | −0.097 | 0.068 | 0.111 | 0.288 | 0.393 |
| (0.25, 0.375, 0.25) | −0.421 | −0.175 | 0.068 | 0.132 | 0.175 | 0.331 | 0.363 | 0.453 |
| (0, 0.25, 0.375) | −0.371 | −0.130 | −0.127 | −0.125 | −0.069 | 0.343 | 0.477 | 0.515 |
| (0, 0.5, 0.125) | −0.348 | −0.079 | 0.070 | 0.125 | 0.269 | 0.634 | 0.718 | 0.803 |
| (−0.25, 0, 0.125) | −0.610 | −0.425 | −0.384 | −0.194 | −0.071 | 0.149 | 0.277 | 0.391 |
| (0.375, 0.375, 0.125) | −0.536 | −0.258 | −0.159 | −0.115 | 0.071 | 0.142 | 0.314 | 0.416 |
| (0.125, 0.375, 0.125) | −0.254 | −0.114 | −0.072 | 0.089 | 0.233 | 0.504 | 0.592 | 0.611 |
| (0, 0, 0.5) | −0.495 | −0.417 | −0.208 | −0.143 | −0.096 | 0.075 | 0.387 | 0.390 |
| (0.375, 0, 0) | −0.712 | −0.537 | −0.416 | −0.153 | −0.076 | 0.294 | 0.406 | 0.470 |
| (0.5, 0, 0) | −0.557 | −0.532 | −0.415 | −0.328 | −0.076 | 0.206 | 0.430 | 0.497 |
| (0.125, 0.125, 0) | −0.436 | −0.378 | −0.166 | −0.076 | 0.117 | 0.126 | 0.163 | 0.373 |
| (0.375, 0.125, 0.125) | −0.580 | −0.566 | −0.446 | −0.142 | 0.077 | 0.297 | 0.451 | 0.458 |
| (0, 0.5, 0.375) | −0.166 | −0.142 | 0.079 | 0.124 | 0.252 | 0.547 | 0.645 | 0.705 |
| (0.125, 0.5, 0.125) | −0.243 | −0.111 | −0.082 | 0.105 | 0.276 | 0.501 | 0.653 | 0.661 |
| (0.5, 0, 0.125) | −0.625 | −0.516 | −0.403 | −0.327 | −0.083 | 0.184 | 0.354 | 0.602 |
| (0.5, 0.375, 0) | −0.812 | −0.508 | −0.452 | −0.190 | −0.085 | 0.099 | 0.217 | 0.376 |
| (0, 0, 0) | −0.495 | −0.419 | −0.206 | −0.143 | −0.097 | 0.086 | 0.363 | 0.388 |
| (0.375, 0.375, 0) | −0.503 | −0.293 | −0.214 | −0.086 | 0.129 | 0.271 | 0.287 | 0.504 |
| (−0.375, −0.375, 0.125) | −0.482 | −0.329 | −0.258 | −0.086 | 0.195 | 0.285 | 0.403 | 0.520 |
| (−0.25, 0.25, 0) | −0.654 | −0.429 | −0.365 | −0.275 | 0.088 | 0.159 | 0.219 | 0.414 |
| (−0.375, 0.25, 0.125) | −0.757 | −0.573 | −0.499 | −0.302 | −0.208 | 0.090 | 0.239 | 0.359 |
| (0.375, −0.125, 0.125) | −0.756 | −0.694 | −0.469 | −0.196 | −0.090 | 0.244 | 0.352 | 0.390 |
| (0.125, 0.125, 0.125) | −0.481 | −0.384 | −0.127 | −0.106 | 0.093 | 0.116 | 0.252 | 0.346 |
| (0.5, 0.375, 0.125) | −0.793 | −0.526 | −0.458 | −0.227 | −0.112 | 0.095 | 0.133 | 0.365 |
| (0, 0.125, 0.125) | −0.462 | −0.374 | −0.182 | −0.132 | −0.096 | 0.181 | 0.288 | 0.377 |
| (−0.375, 0.5, 0.125) | −0.591 | −0.523 | −0.412 | −0.200 | 0.096 | 0.242 | 0.458 | 0.663 |
| (0, −0.125, 0.25) | −0.459 | −0.377 | −0.186 | −0.179 | −0.097 | 0.134 | 0.328 | 0.456 |
| (0, 0, 0.125) | −0.495 | −0.449 | −0.206 | −0.143 | −0.098 | 0.128 | 0.332 | 0.387 |
| (0, 0, 0.375) | −0.495 | −0.446 | −0.208 | −0.143 | −0.098 | 0.127 | 0.352 | 0.388 |
| (0, 0, 0.25) | −0.495 | −0.485 | −0.207 | −0.143 | −0.099 | 0.230 | 0.255 | 0.387 |
| (0.5, −0.25, 0.125) | −0.561 | −0.512 | −0.357 | −0.237 | 0.102 | 0.131 | 0.205 | 0.333 |
| (0.125, 0.125, 0.375) | −0.461 | −0.382 | −0.262 | −0.131 | 0.102 | 0.120 | 0.301 | 0.416 |
| (−0.375, 0.25, 0) | −0.777 | −0.594 | −0.498 | −0.252 | −0.121 | 0.104 | 0.245 | 0.383 |

For the density VASP printed:

```
       N       E                     dE             d eps       ncg     rms          rms(c)
DAV:   1    -0.178272649758E+04   -0.17827E+04   -0.22943E+01 43635   0.142E+01    0.172E+02
DAV:   2    -0.178247182862E+04    0.25467E+00   -0.89440E+00 51585   0.148E+01    0.110E+02
DAV:   3    -0.179624937273E+04   -0.13778E+02   -0.47235E+01 50925   0.334E+01    0.202E+01
DAV:   4    -0.178097894513E+04    0.15270E+02   -0.39685E+01 52650   0.318E+01    0.555E+00
DAV:   5    -0.178193124921E+04   -0.95230E+00   -0.67673E+00 46890   0.486E+00    0.846E+00
DAV:   6    -0.178202841466E+04   -0.97165E-01   -0.56412E-01 48780   0.159E+00    0.106E+01
DAV:   7    -0.178200575643E+04    0.22658E-01   -0.74858E-02 55650   0.855E-01    0.115E+01
DAV:   8    -0.178202476913E+04   -0.19013E-01   -0.58658E-02 51465   0.129E+00    0.115E+01
DAV:   9    -0.178198555397E+04    0.39215E-01   -0.83147E-02 49395   0.193E+00    0.972E+00
DAV:  10    -0.178197164735E+04    0.13907E-01   -0.36751E-02 51885   0.610E-01    0.921E+00
DAV:  11    -0.178197479784E+04   -0.31505E-02   -0.10948E-02 46185   0.271E-01    0.986E+00
DAV:  12    -0.178197654420E+04   -0.17464E-02   -0.11220E-03 38400   0.261E-01    0.101E+01
DAV:  13    -0.178197604918E+04    0.49501E-03   -0.38323E-04 29460   0.186E-01    0.102E+01
DAV:  14    -0.178197174286E+04    0.43063E-02   -0.77740E-03 46935   0.120E+00    0.839E+00
DAV:  15    -0.178196306543E+04    0.86774E-02   -0.72534E-03 50355   0.524E-01    0.671E+00
DAV:  16    -0.178195880088E+04    0.42646E-02   -0.34820E-03 48480   0.377E-01    0.611E+00
DAV:  17    -0.178195878111E+04    0.19769E-04   -0.13769E-03 37770   0.928E-02    0.614E+00
DAV:  18    -0.178195805855E+04    0.72255E-03   -0.86293E-05 21645   0.684E-02    0.603E+00
DAV:  19    -0.178195596703E+04    0.20915E-02   -0.78638E-04 34350   0.242E-01    0.573E+00
DAV:  20    -0.178195616313E+04   -0.19610E-03   -0.18655E-04 21030   0.239E-01    0.573E+00
DAV:  21    -0.178195342678E+04    0.27363E-02   -0.52498E-03 47715   0.112E+00    0.491E+00
DAV:  22    -0.178195031319E+04    0.31136E-02   -0.41809E-03 47175   0.542E-01    0.415E+00
DAV:  23    -0.178195040100E+04   -0.87814E-04   -0.80638E-04 33720   0.230E-01    0.404E+00
DAV:  24    -0.178194941734E+04    0.98366E-03   -0.27300E-04 28500   0.148E-01    0.357E+00
DAV:  25    -0.178194681744E+04    0.25999E-02   -0.27110E-03 44100   0.371E-01    0.225E+00
DAV:  26    -0.178194675799E+04    0.59447E-04   -0.68853E-04 34005   0.183E-01    0.205E+00
DAV:  27    -0.178194637799E+04    0.38000E-03   -0.39867E-04 30210   0.104E-01    0.173E+00
DAV:  28    -0.178194593636E+04    0.44163E-03   -0.38359E-04 27240   0.165E-01    0.126E+00
DAV:  29    -0.178194563090E+04    0.30546E-03   -0.87258E-04 37965   0.109E-01    0.741E-01
DAV:  30    -0.178194544697E+04    0.18393E-03   -0.27211E-04 27105   0.668E-02    0.451E-01
DAV:  31    -0.178194534151E+04    0.10546E-03   -0.94603E-05 22710   0.756E-02    0.289E-01
DAV:  32    -0.178194532998E+04    0.11528E-04   -0.74272E-05 20265   0.425E-02    0.259E-01
DAV:  33    -0.178194530770E+04    0.22289E-04   -0.63691E-05 19065   0.341E-02    0.197E-01
DAV:  34    -0.178194531214E+04   -0.44407E-05   -0.58630E-05 18765   0.236E-02
   1 F= -.17819453E+04 E0= -.17819142E+04  d E =-.622852E-01
```

### The Fermi surface

Counting the electrons on the fine mesh at 300 K puts the Fermi level −2 meV from VASP's. The sheets are:

| Band | Share of the zone filled | States per eV and cell | Speed (10⁶ m/s) | Width (eV) |
| --- | --- | --- | --- | --- |
| 370 | 0.994 | 0.405 | 0.18 | 0.67 |
| 371 | 0.898 | 2.65 | 0.27 | 0.62 |
| 372 | 0.780 | 2.84 | 0.32 | 0.55 |
| 373 | 0.307 | 4.10 | 0.35 | 0.73 |
| 374 | 0.021 | 0.834 | 0.30 | 0.74 |

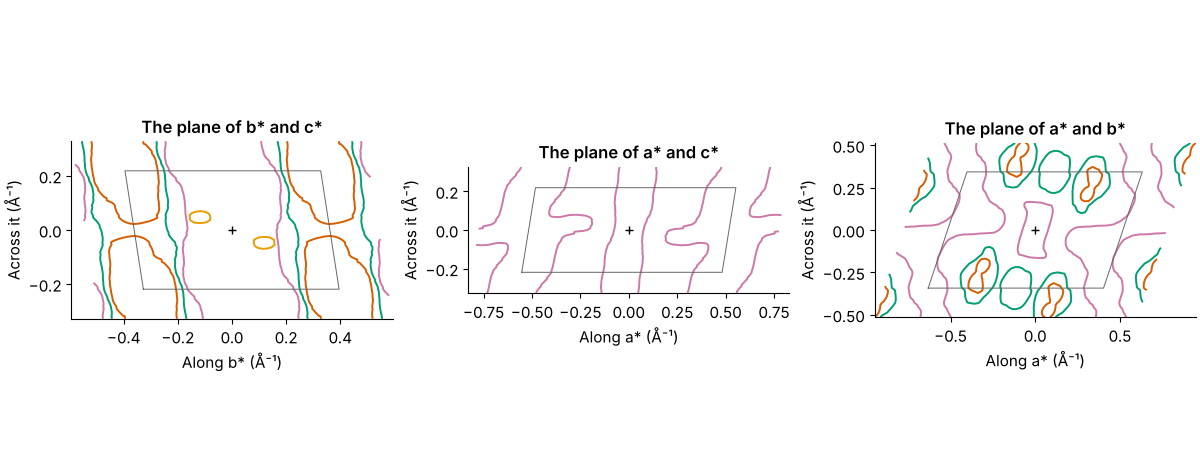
The Fermi surface of LuGa2W3 (S4), cut by three planes through Γ, which the cross marks. The grey outline is one cell of the reciprocal lattice, whose a*, b* and c* lie along the Cartesian directions (−0.35, −0.92, −0.16), (−0.99, 0.00, 0.15) and (0.00, 0.00, −1.00). Colours tell the bands apart.

### Conduction

With one time τ between collisions, σ/τ = e² ∑ vv (−∂f/∂E) over a unit volume. At 300 K, in 10¹⁹ S/(m s), it is:

```
    8.440     0.000     0.145
    0.000     8.142     0.000
    0.145     0.000     3.902
```

Each principal value gives a plasma energy ħ√(σ/τε₀). With one free path λ instead, σ/λ is the same sum with each term over its speed. In 10¹⁴ S/m² it is:

```
    2.389     0.000     0.048
    0.000     2.530     0.000
    0.048     0.000     1.165
```

5 bands cross the Fermi level, with 0.23 states per eV and atom and a root mean square speed of 0.31×10⁶ m/s. The unscreened plasma energies along the principal axes are 1.4, 2.0 and 2.0 eV. The product of the resistivity and the free path is 49×10⁻¹⁶ Ω m², the inverse of the mean σ/λ, which is for grains side by side.

| T (K) | Fermi level (meV) | States per eV and atom | σ/τ (S/(m s)) | σ/τ on the coarser mesh | S (μV/K) | S on the coarser mesh |
| --- | --- | --- | --- | --- | --- | --- |
| 300 | −2 | 0.226 | 6.83×10¹⁹ | 5.17×10¹⁹ | +5.7 | −4.1 |
| 600 | −3 | 0.245 | 6.81×10¹⁹ | 4.95×10¹⁹ | +5.3 | −1.9 |
| 900 | −5 | 0.257 | 6.97×10¹⁹ | 4.84×10¹⁹ | +2.7 | −2.7 |

### Limits

With the bands that adjoin them, those at the Fermi level span at least 2.3 eV. A large cell folds its bands, so one band's width doesn't show that the electrons are localised. Two bands touch within 0.1 eV of the Fermi level. The Fourier series rounds that crossing, which tends to make the density of states too high and the speeds too low. Spin–orbit coupling, which is strong on W, may split bands and reshape the sheets. A mesh twice as coarse, on the same density, changes the mean σ/τ by 24%, and a Fourier series smooths the places where bands cross. Spin–orbit coupling is left out. The time between collisions wasn't calculated, since that needs the coupling to phonons, so no resistivity is predicted. One time for all carriers often gives a metal's Seebeck coefficient the wrong sign.

## Electron–phonon coupling and superconductivity of LuGa2W3 in polymorph S4

Structure: S4 (C2/m), 48 atoms

Phonons scatter a metal's electrons between states at the Fermi level, and the strength λ of that scattering sets their extra mass and whether they pair. It is λ = N Σ ⟨|∂H/∂q|²⟩/ω², summed over the modes of a supercell, where N is its density of states for one spin, q is a mode's mass-weighted amplitude, and the mean is over pairs of states at the Fermi level.

The modes are sorted by frequency into groups. A group's modes are displaced together, each by A/ω with a random sign, so that the mean square change ΔH of the Hamiltonian is A² times the group's sum, apart from cross terms that average out over patterns of signs. A is set so that no atom moves by more than 0.04 Å. VASP calculates each arrangement forward and reversed. Its Hamiltonian is rebuilt among the states at rest within 2 eV of the Fermi level, from its levels and the overlaps of the smooth orbitals, and ΔH is half the difference of the two.

Gaussians stand for the Fermi surface, and their width is their standard deviation. S is the weighted sum of |ΔH|² over pairs of different states, and P their weight. Pairs that lie too close in wave vector for the supercell to tell apart have the rest of the weight, n² − P, where n is the mesh's own density of states. They take D, the variance of the states' own shifts. So the mean square is [S + (n² − P) D]/n², or S/P where P exceeds n².

The modes are those of the learned potential PET-MAD. The same runs correct their stiffness: r is DFT's restoring work on a group, −Σ F·u over the atoms' forces and displacements, over the potential's, which is A² for each mode. A group's coupling is then λ = N × mean square/(A² r), and its frequency is the potential's times √r.

### The density of states

The electron density of the primitive cell of 48 atoms was converged on a mesh of 4×3×2, in r²SCAN+rVV10:

```
ENCUT = 500
EDIFF = 4.8e-06
NBANDS = 416
ISMEAR = 0
SIGMA = 0.15
METAGGA = R2SCAN
LUSE_VDW = True
BPARAM = 11.95
CPARAM = 0.0093
ISYM = -1
```

```
       N       E                     dE             d eps       ncg     rms          rms(c)
DAV:   1    -0.178465572405E+04   -0.17847E+04   -0.88302E+01 15120   0.370E+01    0.798E+01
DAV:   2    -0.180615349132E+04   -0.21498E+02   -0.35290E+02 15870   0.799E+01    0.113E+02
DAV:   3    -0.175878239447E+04    0.47371E+02   -0.16069E+02 15210   0.213E+01    0.770E+01
DAV:   4    -0.176449807167E+04   -0.57157E+01   -0.35829E+01 13845   0.200E+01    0.730E+01
DAV:   5    -0.176418902974E+04    0.30904E+00   -0.70289E+00 15660   0.901E+00    0.260E+01
DAV:   6    -0.176196712609E+04    0.22219E+01   -0.41215E+00 14685   0.995E+00    0.240E+01
DAV:   7    -0.176155265018E+04    0.41448E+00   -0.95363E-01 15375   0.540E+00    0.194E+01
DAV:   8    -0.176134674345E+04    0.20591E+00   -0.41016E-01 14070   0.153E+00    0.157E+01
DAV:   9    -0.176125469801E+04    0.92045E-01   -0.18501E-01 17325   0.273E+00    0.118E+01
DAV:  10    -0.176076149090E+04    0.49321E+00   -0.79270E-01 14520   0.477E+00    0.633E+00
DAV:  11    -0.176069455546E+04    0.66935E-01   -0.35253E-01 15150   0.206E+00    0.266E+00
DAV:  12    -0.176070890874E+04   -0.14353E-01   -0.72277E-02 14520   0.828E-01    0.372E+00
DAV:  13    -0.176070921804E+04   -0.30929E-03   -0.87106E-03 17010   0.202E-01    0.389E+00
DAV:  14    -0.176070283735E+04    0.63807E-02   -0.23850E-03 15000   0.541E-01    0.406E+00
DAV:  15    -0.176068977650E+04    0.13061E-01   -0.30926E-02 13950   0.143E+00    0.326E+00
DAV:  16    -0.176069037502E+04   -0.59853E-03   -0.11652E-02 15510   0.673E-01    0.308E+00
DAV:  17    -0.176068947565E+04    0.89937E-03   -0.51720E-03 14595   0.406E-01    0.238E+00
DAV:  18    -0.176068921594E+04    0.25972E-03   -0.15273E-03 15780   0.224E-01    0.206E+00
DAV:  19    -0.176068941053E+04   -0.19460E-03   -0.11006E-03 13215   0.109E-01    0.217E+00
DAV:  20    -0.176068941203E+04   -0.15019E-05   -0.18196E-04 15675   0.178E-01    0.203E+00
DAV:  21    -0.176068909462E+04    0.31742E-03   -0.86956E-04 14445   0.650E-01    0.144E+00
DAV:  22    -0.176068886009E+04    0.23452E-03   -0.18633E-03 14685   0.698E-01    0.790E-01
DAV:  23    -0.176068865287E+04    0.20723E-03   -0.96539E-04 15420   0.377E-01    0.740E-01
DAV:  24    -0.176068873710E+04   -0.84233E-04   -0.53292E-04 14175   0.624E-02    0.725E-01
DAV:  25    -0.176068875170E+04   -0.14595E-04   -0.10232E-04 12435   0.118E-01    0.738E-01
DAV:  26    -0.176068885084E+04   -0.99141E-04   -0.52844E-05 10065   0.148E-01    0.687E-01
DAV:  27    -0.176068929826E+04   -0.44743E-03   -0.98996E-04 13695   0.605E-01    0.304E-01
DAV:  28    -0.176068937053E+04   -0.72270E-04   -0.63334E-04 14850   0.428E-01    0.311E-01
DAV:  29    -0.176068936181E+04    0.87240E-05   -0.49317E-04 13980   0.764E-02    0.321E-01
DAV:  30    -0.176068931676E+04    0.45049E-04   -0.83838E-05 10920   0.754E-02    0.303E-01
DAV:  31    -0.176068931832E+04   -0.15580E-05   -0.55789E-05  7785   0.171E-02    0.297E-01
DAV:  32    -0.176068932778E+04   -0.94570E-05   -0.97827E-06  7185   0.175E-02    0.301E-01
DAV:  33    -0.176068932703E+04    0.74296E-06   -0.38957E-06  6270   0.418E-02
   1 F= -.17606893E+04 E0= -.17606161E+04  d E =-.146497E+00
 E-fermi :   9.1444
```

With that density and the kinetic-energy density held, the levels were found again on a mesh of 8×6×4, where the electrons fill them to 9.1363 eV. That mesh gives:

| Gaussians' width (eV) | States per eV, spin and cell at the Fermi level |
| --- | --- |
| 0.05 | 6.4307 |
| 0.1 | 6.2245 |
| 0.15 | 6.2793 |
| 0.2 | 6.4920 |
| 0.3 | 7.0630 |

With Gaussians of 0.1 eV, from −1 to +1 eV about the Fermi level in steps of 0.05 eV, it is:

```
16.382 16.167 15.829 15.178 14.195 13.030 11.862 10.825 9.999 9.424 9.075 8.826 8.495 7.952 7.206 6.427 5.847 5.615 5.703 5.956 6.224 6.457 6.687 6.947 7.207 7.418 7.581 7.746 7.945 8.196 8.541 9.029 9.642 10.295 10.925 11.550 12.184 12.723 12.990 12.937 12.737
```

λ and the Sommerfeld coefficient take the density of states at 0.15 eV, 0.262 per eV and atom. The carriers' calculation, which interpolates the bands, has 0.226 at 300 K, a difference that isn't counted in the bars.

### The main supercell, of 48 atoms

Its vectors are 6.57, 9.39 and 14.74 Å long. The potential's phonons, in THz, are:

```
1.60 1.64 1.70 1.77 1.92 1.93 2.03 2.13 2.19 2.20 2.21 2.32 2.37 2.48 2.62 2.66
2.69 2.71 2.73 2.77 2.79 2.82 2.83 2.88 2.91 3.00 3.06 3.07 3.08 3.11 3.28 3.29
3.33 3.35 3.36 3.44 3.54 3.54 3.56 3.56 3.57 3.60 3.63 3.65 3.68 3.68 3.74 3.74
3.74 3.76 3.76 3.79 3.80 3.81 3.85 3.87 3.89 3.92 3.99 4.01 4.01 4.07 4.12 4.12
4.12 4.15 4.20 4.21 4.21 4.23 4.25 4.29 4.36 4.38 4.38 4.38 4.41 4.42 4.46 4.46
4.48 4.48 4.60 4.61 4.64 4.65 4.69 4.74 4.82 4.89 4.97 4.97 5.03 5.04 5.16 5.22
5.23 5.24 5.34 5.34 5.36 5.36 5.37 5.44 5.49 5.54 5.55 5.56 5.59 5.63 5.65 5.66
5.68 5.71 5.80 5.81 5.81 5.86 5.87 5.93 5.95 6.01 6.18 6.29 6.42 6.47 6.68 6.72
6.78 6.81 7.01 7.08 7.21 7.92 7.94 7.96 7.96 7.98 8.00 8.04 8.10
```

| Group | Modes | From (THz) | To (THz) | Geometric mean (THz) | Share on Ga | Share on Lu | Share on W |
| --- | --- | --- | --- | --- | --- | --- | --- |
| 1 | 13 | 1.60 | 2.37 | 1.98 | 0.43 | 0.42 | 0.15 |
| 2 | 22 | 2.48 | 3.36 | 2.93 | 0.23 | 0.41 | 0.36 |
| 3 | 51 | 3.44 | 4.65 | 4.02 | 0.18 | 0.13 | 0.69 |
| 4 | 37 | 4.69 | 6.18 | 5.43 | 0.36 | 0.06 | 0.58 |
| 5 | 18 | 6.29 | 8.10 | 7.27 | 0.79 | 0.01 | 0.20 |

At rest, on a 4×3×2 mesh of 12 distinct wave vectors, VASP gave the lines below. Each batch of displaced runs had its own run at rest, so n and P can differ in their last digits from those shown.

```
       N       E                     dE             d eps       ncg     rms          rms(c)
DAV:   1    -0.176068176889E+04   -0.17607E+04   -0.33391E-03 10635   0.359E-02    0.274E-01
DAV:   2    -0.176068178517E+04   -0.16274E-04   -0.29315E-04  8850   0.220E-02    0.276E-01
DAV:   3    -0.176068183970E+04   -0.54534E-04   -0.64429E-05  8490   0.564E-02    0.332E-01
DAV:   4    -0.176068170598E+04    0.13372E-03   -0.18365E-04 10890   0.137E-01    0.540E-02
DAV:   5    -0.176068160858E+04    0.97407E-04   -0.30818E-04 10215   0.195E-01    0.192E-02
DAV:   6    -0.176068162043E+04   -0.11856E-04   -0.31624E-05  8400   0.160E-02    0.172E-02
DAV:   7    -0.176068162612E+04   -0.56848E-05   -0.53355E-06  6780   0.108E-02    0.155E-02
DAV:   8    -0.176068163529E+04   -0.91776E-05   -0.18103E-06  6660   0.883E-03
   1 F= -.17606816E+04 E0= -.17606070E+04  d E =-.149297E+00
 E-fermi :   9.1434
```

The root mean square force is 0.020 eV/Å. The levels within 0.45 eV of the Fermi level, measured from it, are:

```
(0.125, −0.333, −0.25): −0.310 −0.295 −0.122 −0.088 0.040 0.251 0.416
(0.125, −0.333, 0.25): −0.390 −0.243 −0.128 −0.077 0.136 0.185
(0.125, 0, −0.25): −0.405 −0.252 0.048 0.139 0.171 0.370 0.446
(0.125, 0, 0.25): −0.395 −0.289 0.049 0.148 0.306 0.336
(0.125, 0.333, −0.25): −0.427 −0.366 −0.259 −0.081 −0.048 0.138 0.236 0.341
(0.125, 0.333, 0.25): −0.405 −0.251 −0.091 0.061 0.088 0.259 0.318
(0.375, −0.333, −0.25): −0.316 −0.261 0.050 0.171 0.318 0.378
(0.375, −0.333, 0.25): −0.230 −0.140 −0.074 0.006 0.104 0.289 0.373 0.410
(0.375, 0, −0.25): −0.188 −0.027 0.199 0.294
(0.375, 0, 0.25): −0.422 −0.297 −0.049 0.222 0.382
(0.375, 0.333, −0.25): −0.444 −0.286 −0.037 0.088 0.225 0.423
(0.375, 0.333, 0.25): −0.443 −0.239 −0.051 0.294 0.405
```

With Gaussians of 0.15 eV this mesh has n = 6.6344 states per eV and spin, and its pairs of different states have the weight P = 35.2927 per eV².

As an example of the elements, these are the sizes in meV of pattern 1's ΔH among the levels nearest the Fermi level at (0.375, −0.333, 0.25), which lie at −0.230, −0.140, −0.074, 0.006, 0.104 and 0.289 eV:

```
Group 1
   1.00    0.80    1.80    1.25    2.53    1.09
   0.80    0.20    0.76    1.45    0.47    0.87
   1.80    0.76    0.49    0.51    5.22    4.34
   1.25    1.45    0.51    0.35    2.28    0.71
   2.53    0.47    5.22    2.28    1.74    7.16
   1.09    0.87    4.34    0.71    7.16    2.77
Group 2
   4.72    2.61    5.71    1.83    1.18    4.82
   2.61    1.21    0.93    1.96    4.27    0.99
   5.71    0.93    3.91    2.77    5.57    6.83
   1.83    1.96    2.77    4.93    5.08    4.37
   1.18    4.27    5.57    5.08    9.65    4.83
   4.82    0.99    6.83    4.37    4.83    6.91
Group 3
   1.59    2.68    2.29    1.82    2.07    9.48
   2.68    1.47    4.65    3.73    3.67    0.56
   2.29    4.65    3.58    0.73    3.60    6.10
   1.82    3.73    0.73   15.01    3.18   13.09
   2.07    3.67    3.60    3.18    6.45    4.89
   9.48    0.56    6.10   13.09    4.89    4.23
Group 4
   5.86    4.45    2.18    4.06    4.06    2.80
   4.45    5.21    6.58    1.95    4.74   11.17
   2.18    6.58    4.74    8.37    1.65    3.76
   4.06    1.95    8.37    7.55    6.41    5.17
   4.06    4.74    1.65    6.41    5.51    3.45
   2.80   11.17    3.76    5.17    3.45    3.21
Group 5
   1.21    6.00    9.97    6.12    6.52    4.82
   6.00    0.57    3.67    3.47    1.84    2.16
   9.97    3.67    0.86    4.93    4.45    6.36
   6.12    3.47    4.93    1.66    2.00    5.15
   6.52    1.84    4.45    2.00   11.11    6.09
   4.82    2.16    6.36    5.15    6.09   16.13
```

Pattern 1. VASP's last line for each group, forward and then reversed:

```
   1 F= -.17606782E+04 E0= -.17606035E+04  d E =-.149387E+00
   1 F= -.17606772E+04 E0= -.17606026E+04  d E =-.149179E+00
   1 F= -.17606468E+04 E0= -.17605718E+04  d E =-.149993E+00
   1 F= -.17606452E+04 E0= -.17605709E+04  d E =-.148496E+00
   1 F= -.17605250E+04 E0= -.17604500E+04  d E =-.149972E+00
   1 F= -.17605232E+04 E0= -.17604483E+04  d E =-.149855E+00
   1 F= -.17606058E+04 E0= -.17605317E+04  d E =-.148284E+00
   1 F= -.17605981E+04 E0= -.17605228E+04  d E =-.150526E+00
   1 F= -.17605685E+04 E0= -.17604940E+04  d E =-.148924E+00
   1 F= -.17605632E+04 E0= -.17604881E+04  d E =-.150222E+00
```

| Group | A² (meV) | DFT's work (meV) | S (meV²/eV²) | D (meV²) | Mean square (meV²) | Its λ |
| --- | --- | --- | --- | --- | --- | --- |
| 1 | 0.4486 | 7.76 | 130.490 | 3.028 | 3.565 | 0.0399 |
| 2 | 2.9101 | 70.22 | 534.655 | 17.276 | 15.571 | 0.0301 |
| 3 | 5.1902 | 317.47 | 2160.546 | 36.166 | 56.247 | 0.0573 |
| 4 | 3.7534 | 158.81 | 1227.446 | 22.834 | 32.408 | 0.0470 |
| 5 | 11.8500 | 231.96 | 616.102 | 22.828 | 18.522 | 0.0090 |

Pattern 2. VASP's last line for each group, forward and then reversed:

```
   1 F= -.17606718E+04 E0= -.17605972E+04  d E =-.149221E+00
   1 F= -.17606715E+04 E0= -.17605967E+04  d E =-.149499E+00
   1 F= -.17606316E+04 E0= -.17605570E+04  d E =-.149278E+00
   1 F= -.17606307E+04 E0= -.17605561E+04  d E =-.149344E+00
   1 F= -.17605194E+04 E0= -.17604448E+04  d E =-.149240E+00
   1 F= -.17605169E+04 E0= -.17604414E+04  d E =-.150855E+00
   1 F= -.17605370E+04 E0= -.17604622E+04  d E =-.149635E+00
   1 F= -.17605254E+04 E0= -.17604508E+04  d E =-.149253E+00
   1 F= -.17606130E+04 E0= -.17605379E+04  d E =-.150333E+00
   1 F= -.17606153E+04 E0= -.17605409E+04  d E =-.148634E+00
```

| Group | A² (meV) | DFT's work (meV) | S (meV²/eV²) | D (meV²) | Mean square (meV²) | Its λ |
| --- | --- | --- | --- | --- | --- | --- |
| 1 | 1.1539 | 20.77 | 367.300 | 11.468 | 10.617 | 0.0462 |
| 2 | 4.0644 | 101.24 | 752.481 | 16.711 | 20.407 | 0.0283 |
| 3 | 5.4632 | 325.57 | 2061.214 | 44.079 | 55.564 | 0.0538 |
| 4 | 6.9575 | 300.17 | 2312.574 | 58.237 | 64.080 | 0.0501 |
| 5 | 6.9174 | 134.42 | 348.889 | 8.216 | 9.553 | 0.0080 |

Pattern 3. VASP's last line for each group, forward and then reversed:

```
   1 F= -.17606756E+04 E0= -.17606012E+04  d E =-.148881E+00
   1 F= -.17606747E+04 E0= -.17605999E+04  d E =-.149706E+00
   1 F= -.17606457E+04 E0= -.17605716E+04  d E =-.148290E+00
   1 F= -.17606443E+04 E0= -.17605691E+04  d E =-.150500E+00
   1 F= -.17606053E+04 E0= -.17605306E+04  d E =-.149407E+00
   1 F= -.17606049E+04 E0= -.17605300E+04  d E =-.149772E+00
   1 F= -.17606059E+04 E0= -.17605313E+04  d E =-.149156E+00
   1 F= -.17606088E+04 E0= -.17605337E+04  d E =-.150161E+00
   1 F= -.17606108E+04 E0= -.17605363E+04  d E =-.148908E+00
   1 F= -.17606051E+04 E0= -.17605301E+04  d E =-.150046E+00
```

| Group | A² (meV) | DFT's work (meV) | S (meV²/eV²) | D (meV²) | Mean square (meV²) | Its λ |
| --- | --- | --- | --- | --- | --- | --- |
| 1 | 0.7487 | 10.12 | 292.663 | 3.459 | 7.334 | 0.0491 |
| 2 | 2.9615 | 72.69 | 705.041 | 21.491 | 20.276 | 0.0386 |
| 3 | 2.5151 | 152.95 | 1250.133 | 20.060 | 32.377 | 0.0681 |
| 4 | 3.4822 | 148.36 | 735.994 | 12.878 | 19.273 | 0.0301 |
| 5 | 7.4846 | 146.86 | 379.643 | 10.252 | 10.657 | 0.0082 |

Here N = 1 × 6.2793 = 6.2793 per eV, which is kept at every width. Averaged over the patterns:

| Group | r | Frequency times √r (THz) | λ at 0.05 eV | λ at 0.1 eV | λ at 0.15 eV | λ at 0.2 eV | λ at 0.3 eV |
| --- | --- | --- | --- | --- | --- | --- | --- |
| 1 | 1.252 | 2.22 | 0.0352 | 0.0402 | 0.0451 | 0.0485 | 0.0478 |
| 2 | 1.115 | 3.10 | 0.0343 | 0.0321 | 0.0323 | 0.0334 | 0.0351 |
| 3 | 1.187 | 4.38 | 0.0437 | 0.0486 | 0.0598 | 0.0692 | 0.0804 |
| 4 | 1.154 | 5.84 | 0.0423 | 0.0381 | 0.0424 | 0.0446 | 0.0452 |
| 5 | 1.086 | 7.57 | 0.0053 | 0.0065 | 0.0084 | 0.0100 | 0.0118 |
| Sum |  |  | 0.1608 | 0.1656 | 0.1880 | 0.2058 | 0.2203 |

### The coupling and the temperature

| Gaussians' width (eV) | States per eV and atom at the Fermi level | λ in 48 atoms, at a fixed density of states |
| --- | --- | --- |
| 0.05 | 0.2679 | 0.161 |
| 0.1 | 0.2594 | 0.166 |
| 0.15 | 0.2616 | 0.188 |
| 0.2 | 0.2705 | 0.206 |
| 0.3 | 0.2943 | 0.220 |

The main supercell's patterns give 0.183, 0.186 and 0.194 at 0.15 eV, and their mean is λ = 0.188. Each group's standard deviation over the patterns, as a share of its mean, is 0.11, 0.17, 0.12, 0.25 and 0.07. Times its part of λ and over √3, these give 0.0027, 0.0032, 0.0043, 0.0062 and 0.0003, which in quadrature are the sampling error. The other errors are the average's largest change over the widths at which its mesh keeps half its density of states, and the density of states' largest change with the width:

| Sampling | Difference from the smaller cell, its sampling included | Gaussians' width in the average | In the density of states | In quadrature |
| --- | --- | --- | --- | --- |
| 0.009 | not tested | 0.032 | 0.023 | 0.041 |

At 47.99 K for each THz the groups' frequencies are 107, 149, 210, 280 and 364 K. Weighted by their parts of λ, their logarithmic mean is ω_log = 184 K and their root mean square is ω₂ = 210 K.

Allen and Dynes's formula is Tc = f₁ f₂ (ω_log/1.2) exp[−1.04 (1 + λ)/(λ − μ* (1 + 0.62 λ))], with f₁ = [1 + (λ/(2.46 (1 + 3.8 μ*)))^(3/2)]^(1/3) and f₂ = 1 + (ω₂/ω_log − 1) λ²/(λ² + (1.82 (1 + 6.3 μ*) ω₂/ω_log)²). It is zero where the denominator isn't positive. For μ* = 0.1 the denominator is 0.076, f₁ = 1.004 and f₂ = 1.000. In K, at λ and at the two ends of its bar:

| Coulomb repulsion μ*, a setting | At λ = 0.19 | At λ = 0.15 | At λ = 0.23 |
| --- | --- | --- | --- |
| 0 | 0.22 | 0.05 | 0.58 |
| 0.1 | under 0.01 | under 0.01 | under 0.01 |
| 0.13 | under 0.01 | under 0.01 | under 0.01 |
| 0.16 | under 0.01 | under 0.01 | under 0.01 |

The electrons' heat capacity is γT, with γ = (π²k²/3) × 0.2616 per eV and atom × (1 + λ) = 0.733 mJ/K² for a mole of atoms.

The density's relative error, 0.125, moves both factors, and λ's other errors come to 0.033, so γ's bar is 0.617 × √(0.033² + [0.125 × (1 + 2λ)]²) = 0.108 mJ/K².

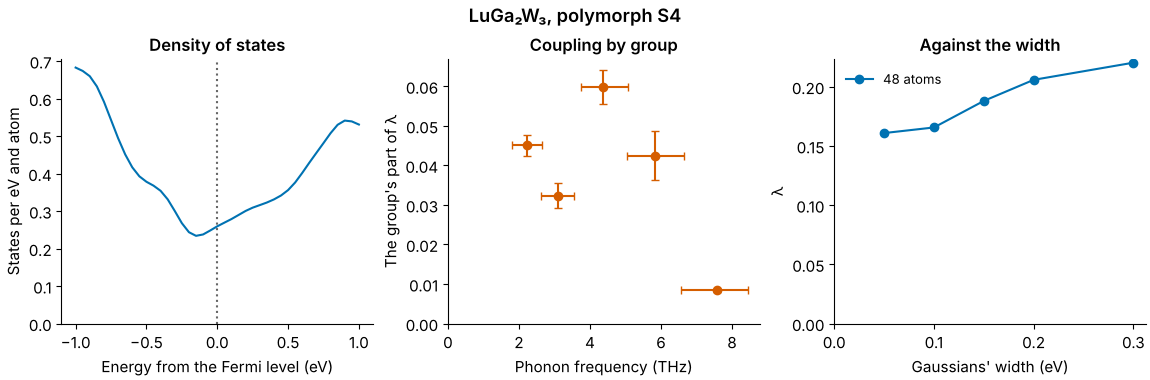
The density of states of both spins, with Gaussians of 0.1 eV (left). Each group of phonons' part of the coupling λ in the main supercell, with its range of frequencies and its sampling error (middle). The whole of λ against the width of the Gaussians that stand for the Fermi surface, at a fixed density of states (right).

### Limits

The supercell is the primitive cell, so only the phonons at Γ are sampled, and no acoustic ones. No bar covers that, and it may be the largest error.

A supercell of 144 atoms wasn't run, so λ's change with the cell's size is untested.

The Coulomb repulsion μ* wasn't calculated, so the temperature is given for several settings, and always with the same mean phonon.

Every mode takes its group's mean correction to the stiffness, though the coupling itself softens the modes that couple most. Using the mean therefore tends to underestimate λ, which no bar covers.

The theory is isotropic and harmonic. Spin polarisation, spin fluctuations and spin–orbit coupling are left out, and no bar covers those or the functional's error.

### Wall time and hardware

Phonons by finite displacements in PET-MAD, supercells of 144 and 48 atoms: 140 s of wall time on 16 virtual x86-64 CPUs (AMD EPYC), loading included
VASP, r²SCAN+rVV10, 48 atoms on 96 wave vectors: 7547 s of wall time on 60 virtual x86-64 CPUs
VASP, r²SCAN+rVV10, displaced supercell of 48 atoms on 12 wave vectors: a median of 568 s of wall time each over 30 runs, on 60 virtual x86-64 CPUs

## Molecular dynamics of LuGa2W3, polymorph S4

Classical molecular dynamics in a learned interatomic potential, by velocity Verlet with stochastic rescaling of the velocities and of the cell, which sample the constant-temperature, constant-pressure ensemble. It asks whether the structure survives heat, where it melts, and how its atoms move. The nuclei are classical, which overstates the heat capacity and the expansion of light or stiffly bound atoms near room temperature, and understates their motion. The potential has no explicit electrons. The runs last tens of picoseconds in small boxes, so surviving them shows that nothing happens quickly, and says nothing of slow decomposition.

### The box

Relaxed again in the learned potential, the cell has 48 atoms, with a = 6.570, b = 9.412 and c = 14.813 Å, α = 77.5°, β = 102.8° and γ = 110.4°. Its volume is 17.234 Å³ per atom, 0.9% more than in r²SCAN+rVV10. This is the smallest cell with its shortest edges, and all directions below refer to it.

| Atom | Element | x | y | z |
| --- | --- | --- | --- | --- |
| 1 | Ga | 0.3578 | 0.9276 | 0.2874 |
| 2 | Ga | 0.8035 | 0.6171 | 0.5394 |
| 3 | Ga | 0.8935 | 0.5715 | 0.7132 |
| 4 | Ga | 0.6470 | 0.3829 | 0.4606 |
| 5 | Ga | 0.6088 | 0.4285 | 0.2868 |
| 6 | Ga | 0.0380 | 0.1142 | 0.5386 |
| 7 | Ga | 0.1429 | 0.0724 | 0.7126 |
| 8 | Ga | 0.9620 | 0.8858 | 0.4614 |
| 9 | Ga | 0.8571 | 0.9276 | 0.2874 |
| 10 | Ga | 0.3530 | 0.6171 | 0.5394 |
| 11 | Ga | 0.3912 | 0.5715 | 0.7132 |
| 12 | Ga | 0.1965 | 0.3829 | 0.4606 |
| 13 | Ga | 0.1065 | 0.4285 | 0.2868 |
| 14 | Ga | 0.6148 | 0.1142 | 0.5386 |
| 15 | Ga | 0.6422 | 0.0724 | 0.7126 |
| 16 | Ga | 0.3852 | 0.8858 | 0.4614 |
| 17 | Lu | 0.2582 | 0.1631 | 0.3532 |
| 18 | Lu | 0.4918 | 0.3361 | 0.6476 |
| 19 | Lu | 0.5082 | 0.6639 | 0.3524 |
| 20 | Lu | 0.7418 | 0.8369 | 0.6468 |
| 21 | Lu | 0.7569 | 0.1618 | 0.3519 |
| 22 | Lu | 0.9936 | 0.3433 | 0.6438 |
| 23 | Lu | 0.0064 | 0.6567 | 0.3562 |
| 24 | Lu | 0.2431 | 0.8382 | 0.6481 |
| 25 | W | 0.8750 | 0.7499 | 0.0001 |
| 26 | W | 0.4348 | 0.2098 | 0.1601 |
| 27 | W | 0.6939 | 0.5373 | 0.8505 |
| 28 | W | 0.0000 | 0.5000 | 0.0000 |
| 29 | W | 0.0561 | 0.9626 | 0.1496 |
| 30 | W | 0.8152 | 0.2902 | 0.8396 |
| 31 | W | 0.1250 | 0.2501 | 0.9999 |
| 32 | W | 0.6854 | 0.7098 | 0.1604 |
| 33 | W | 0.9439 | 0.0374 | 0.8504 |
| 34 | W | 0.2500 | 0.0000 | 0.0000 |
| 35 | W | 0.3061 | 0.4627 | 0.1495 |
| 36 | W | 0.0648 | 0.7902 | 0.8399 |
| 37 | W | 0.3751 | 0.7503 | 0.0000 |
| 38 | W | 0.9352 | 0.2098 | 0.1601 |
| 39 | W | 0.1941 | 0.5377 | 0.8506 |
| 40 | W | 0.5000 | 0.5000 | 0.0000 |
| 41 | W | 0.5562 | 0.9624 | 0.1500 |
| 42 | W | 0.3146 | 0.2902 | 0.8396 |
| 43 | W | 0.6249 | 0.2497 | 1.0000 |
| 44 | W | 0.1848 | 0.7098 | 0.1604 |
| 45 | W | 0.4438 | 0.0376 | 0.8500 |
| 46 | W | 0.7500 | 0.0000 | 0.0000 |
| 47 | W | 0.8059 | 0.4623 | 0.1494 |
| 48 | W | 0.5652 | 0.7902 | 0.8399 |

It was repeated 3×2×1 times, which gives 288 atoms and a box 14.3 Å wide at its narrowest. The time step was 3 fs, set by the lightest atom.

### Heating until it flows

Three independent runs began at 100 K and were heated at 20 K/ps at zero pressure, with the cell free to change size and shape. The first run's table has every element. Each row is a mean over 2 ps. An element's order is the projection of its 20 strongest Bragg amplitudes on those of the crystal at rest, Re Σ F(hkl) F₀(hkl)* / Σ |F₀(hkl)|². Vibration lowers it gently, and melting takes it to 0. Its move is the mean squared shift, in Å², of its atoms' mean positions since two rows before. The order counts as lost from where its mean over the atoms stays under 0.25, which sliding layers or turning groups can bring about too. The box flows from where every element's move stays over 1.5 Å².

| T (K) | Enthalpy (meV/atom) | V (Å³/atom) | Ga order | Lu order | W order | Mean order | Ga move | Lu move | W move |
| --- | --- | --- | --- | --- | --- | --- | --- | --- | --- |
| 120 | 0.0 | 17.294 | 0.98 | 0.99 | 1.00 | 0.99 | 0.00 | 0.00 | 0.00 |
| 160 | 10.6 | 17.315 | 0.98 | 0.99 | 1.00 | 0.99 | 0.00 | 0.00 | 0.00 |
| 199 | 20.2 | 17.322 | 0.97 | 0.99 | 0.99 | 0.99 | 0.00 | 0.00 | 0.00 |
| 239 | 29.7 | 17.339 | 0.97 | 0.99 | 0.99 | 0.99 | 0.00 | 0.00 | 0.00 |
| 279 | 42.4 | 17.371 | 0.97 | 0.99 | 0.99 | 0.98 | 0.00 | 0.00 | 0.00 |
| 319 | 52.2 | 17.374 | 0.97 | 0.99 | 0.99 | 0.98 | 0.00 | 0.00 | 0.00 |
| 358 | 63.1 | 17.402 | 0.96 | 0.98 | 0.99 | 0.98 | 0.00 | 0.00 | 0.00 |
| 398 | 71.8 | 17.413 | 0.96 | 0.98 | 0.99 | 0.98 | 0.00 | 0.00 | 0.00 |
| 438 | 87.0 | 17.456 | 0.96 | 0.98 | 0.98 | 0.97 | 0.00 | 0.00 | 0.00 |
| 478 | 93.6 | 17.454 | 0.96 | 0.98 | 0.98 | 0.97 | 0.00 | 0.00 | 0.00 |
| 518 | 102.3 | 17.450 | 0.96 | 0.98 | 0.98 | 0.97 | 0.00 | 0.00 | 0.00 |
| 557 | 116.1 | 17.502 | 0.95 | 0.98 | 0.98 | 0.97 | 0.00 | 0.00 | 0.00 |
| 597 | 126.3 | 17.496 | 0.95 | 0.98 | 0.98 | 0.97 | 0.00 | 0.00 | 0.00 |
| 637 | 133.4 | 17.487 | 0.95 | 0.97 | 0.98 | 0.97 | 0.00 | 0.00 | 0.00 |
| 677 | 151.6 | 17.516 | 0.94 | 0.97 | 0.97 | 0.96 | 0.00 | 0.00 | 0.00 |
| 716 | 159.6 | 17.514 | 0.95 | 0.97 | 0.97 | 0.96 | 0.00 | 0.00 | 0.00 |
| 756 | 169.2 | 17.599 | 0.94 | 0.97 | 0.97 | 0.96 | 0.00 | 0.00 | 0.00 |
| 796 | 180.8 | 17.612 | 0.94 | 0.97 | 0.97 | 0.96 | 0.00 | 0.00 | 0.00 |
| 836 | 190.8 | 17.612 | 0.93 | 0.97 | 0.97 | 0.96 | 0.00 | 0.00 | 0.00 |
| 876 | 208.7 | 17.625 | 0.93 | 0.96 | 0.97 | 0.95 | 0.00 | 0.00 | 0.00 |
| 915 | 218.5 | 17.632 | 0.93 | 0.96 | 0.96 | 0.95 | 0.00 | 0.00 | 0.00 |
| 955 | 230.3 | 17.633 | 0.93 | 0.96 | 0.96 | 0.95 | 0.00 | 0.00 | 0.00 |
| 995 | 246.5 | 17.703 | 0.92 | 0.95 | 0.96 | 0.95 | 0.02 | 0.00 | 0.00 |
| 1035 | 257.8 | 17.682 | 0.92 | 0.95 | 0.96 | 0.95 | 0.00 | 0.00 | 0.00 |
| 1074 | 254.6 | 17.699 | 0.92 | 0.96 | 0.96 | 0.95 | 0.02 | 0.00 | 0.00 |
| 1114 | 276.9 | 17.730 | 0.91 | 0.95 | 0.95 | 0.94 | 0.00 | 0.00 | 0.00 |
| 1154 | 284.4 | 17.745 | 0.91 | 0.95 | 0.95 | 0.94 | 0.04 | 0.00 | 0.00 |
| 1194 | 290.5 | 17.731 | 0.91 | 0.95 | 0.95 | 0.94 | 0.02 | 0.00 | 0.00 |
| 1234 | 300.8 | 17.755 | 0.92 | 0.95 | 0.95 | 0.94 | 0.02 | 0.00 | 0.00 |
| 1273 | 315.1 | 17.802 | 0.91 | 0.94 | 0.95 | 0.93 | 0.02 | 0.00 | 0.00 |
| 1313 | 316.7 | 17.819 | 0.89 | 0.94 | 0.95 | 0.93 | 0.02 | 0.00 | 0.00 |
| 1353 | 334.6 | 17.861 | 0.90 | 0.95 | 0.95 | 0.93 | 0.01 | 0.00 | 0.00 |
| 1393 | 329.8 | 17.845 | 0.90 | 0.94 | 0.95 | 0.93 | 0.02 | 0.00 | 0.00 |
| 1433 | 362.1 | 17.948 | 0.89 | 0.93 | 0.94 | 0.92 | 0.00 | 0.00 | 0.00 |
| 1472 | 367.1 | 17.858 | 0.88 | 0.94 | 0.94 | 0.92 | 0.01 | 0.00 | 0.00 |
| 1512 | 381.7 | 17.961 | 0.88 | 0.93 | 0.94 | 0.92 | 0.00 | 0.00 | 0.00 |
| 1552 | 394.1 | 17.960 | 0.88 | 0.93 | 0.93 | 0.91 | 0.01 | 0.00 | 0.00 |
| 1592 | 429.8 | 18.021 | 0.86 | 0.92 | 0.93 | 0.90 | 0.01 | 0.00 | 0.00 |
| 1631 | 412.8 | 17.968 | 0.87 | 0.92 | 0.93 | 0.91 | 0.01 | 0.00 | 0.00 |
| 1671 | 415.3 | 17.983 | 0.87 | 0.93 | 0.92 | 0.91 | 0.01 | 0.00 | 0.00 |
| 1711 | 442.2 | 18.080 | 0.86 | 0.92 | 0.93 | 0.90 | 0.01 | 0.00 | 0.00 |
| 1751 | 448.0 | 18.100 | 0.86 | 0.91 | 0.93 | 0.90 | 0.01 | 0.00 | 0.00 |
| 1791 | 454.9 | 18.051 | 0.85 | 0.92 | 0.93 | 0.90 | 0.01 | 0.01 | 0.00 |
| 1830 | 482.1 | 18.162 | 0.85 | 0.91 | 0.91 | 0.89 | 0.01 | 0.00 | 0.00 |
| 1870 | 482.8 | 18.140 | 0.84 | 0.91 | 0.92 | 0.89 | 0.01 | 0.00 | 0.00 |
| 1910 | 506.0 | 18.232 | 0.84 | 0.89 | 0.92 | 0.89 | 0.01 | 0.00 | 0.00 |
| 1950 | 501.2 | 18.178 | 0.83 | 0.90 | 0.92 | 0.89 | 0.01 | 0.00 | 0.00 |
| 1989 | 521.5 | 18.193 | 0.83 | 0.90 | 0.91 | 0.88 | 0.01 | 0.00 | 0.00 |
| 2029 | 518.7 | 18.229 | 0.83 | 0.90 | 0.92 | 0.89 | 0.01 | 0.00 | 0.00 |
| 2069 | 542.7 | 18.260 | 0.82 | 0.90 | 0.91 | 0.88 | 0.01 | 0.00 | 0.00 |
| 2109 | 561.0 | 18.355 | 0.81 | 0.87 | 0.90 | 0.87 | 0.01 | 0.01 | 0.00 |
| 2149 | 558.5 | 18.309 | 0.81 | 0.88 | 0.90 | 0.87 | 0.01 | 0.00 | 0.00 |
| 2188 | 592.2 | 18.326 | 0.81 | 0.89 | 0.89 | 0.87 | 0.01 | 0.01 | 0.00 |
| 2228 | 610.0 | 18.432 | 0.80 | 0.87 | 0.89 | 0.86 | 0.01 | 0.01 | 0.00 |
| 2268 | 609.4 | 18.487 | 0.79 | 0.88 | 0.89 | 0.85 | 0.02 | 0.01 | 0.00 |
| 2308 | 645.3 | 18.554 | 0.77 | 0.86 | 0.89 | 0.84 | 0.02 | 0.01 | 0.00 |
| 2347 | 643.2 | 18.569 | 0.76 | 0.86 | 0.88 | 0.84 | 0.02 | 0.01 | 0.00 |
| 2387 | 673.8 | 18.562 | 0.75 | 0.85 | 0.87 | 0.83 | 0.02 | 0.01 | 0.00 |
| 2427 | 668.6 | 18.616 | 0.75 | 0.85 | 0.87 | 0.83 | 0.02 | 0.01 | 0.00 |
| 2467 | 675.0 | 18.594 | 0.78 | 0.86 | 0.87 | 0.84 | 0.02 | 0.01 | 0.00 |
| 2507 | 704.6 | 18.648 | 0.75 | 0.85 | 0.87 | 0.83 | 0.03 | 0.01 | 0.00 |
| 2546 | 715.9 | 18.725 | 0.72 | 0.83 | 0.87 | 0.81 | 0.02 | 0.01 | 0.00 |
| 2586 | 712.9 | 18.713 | 0.73 | 0.85 | 0.87 | 0.82 | 0.02 | 0.01 | 0.00 |
| 2626 | 767.0 | 18.893 | 0.68 | 0.81 | 0.86 | 0.79 | 0.52 | 0.02 | 0.00 |
| 2666 | 743.0 | 18.814 | 0.71 | 0.84 | 0.86 | 0.81 | 0.47 | 0.02 | 0.00 |
| 2705 | 782.6 | 18.870 | 0.67 | 0.82 | 0.84 | 0.78 | 0.05 | 0.02 | 0.01 |
| 2745 | 764.9 | 18.774 | 0.69 | 0.81 | 0.84 | 0.79 | 0.26 | 0.03 | 0.01 |
| 2785 | 817.8 | 18.981 | 0.68 | 0.81 | 0.82 | 0.77 | 0.86 | 0.02 | 0.01 |
| 2825 | 849.2 | 19.067 | 0.64 | 0.79 | 0.78 | 0.74 | 1.78 | 0.04 | 0.02 |
| 2865 | 837.7 | 19.157 | 0.63 | 0.80 | 0.78 | 0.73 | 2.61 | 0.03 | 0.02 |
| 2904 | 899.1 | 19.481 | 0.57 | 0.73 | 0.74 | 0.68 | 2.46 | 0.07 | 0.06 |
| 2944 | 1021.0 | 20.072 | 0.40 | 0.55 | 0.64 | 0.54 | 3.81 | 0.66 | 0.08 |
| 2984 | 1112.7 | 20.557 | 0.20 | 0.33 | 0.39 | 0.32 | 7.45 | 2.49 | 0.88 |
| 3024 | 1163.1 | 20.495 | 0.06 | 0.10 | 0.16 | 0.11 | 16.94 | 7.28 | 2.66 |
| 3064 | 1222.7 | 20.683 | 0.02 | 0.05 | 0.08 | 0.05 | 20.79 | 10.46 | 4.30 |
| 3103 | 1239.7 | 20.749 | 0.03 | 0.02 | 0.01 | 0.02 | 23.04 | 13.98 | 5.78 |
| 3143 | 1259.3 | 20.896 | 0.03 | 0.04 | 0.01 | 0.02 | 20.26 | 12.42 | 5.94 |
| 3183 | 1281.0 | 20.954 | 0.03 | 0.04 | 0.06 | 0.05 | 15.24 | 10.08 | 5.20 |

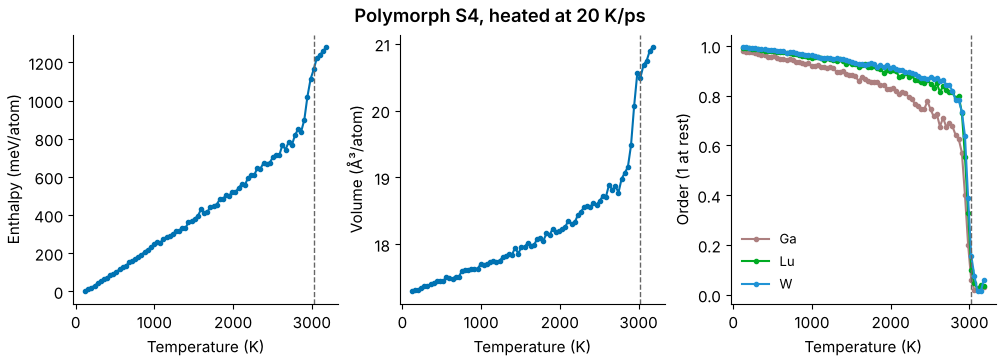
The enthalpy (from the first point), volume and each element's order as polymorph S4 is heated at 20 K/ps in the learned potential. The dashed line, at 3024 K, is where the order's mean over the atoms falls under 0.25 for good.

Heated at 20 K/ps, the crystal lost its order at about 3024 K and flowed from there. A perfect crystal with no surface superheats at this rate, so it would melt below where it flowed.

Another run, with the order's mean over the atoms, and the least move among the elements:

| T (K) | Enthalpy (meV/atom) | V (Å³/atom) | Mean order | Move |
| --- | --- | --- | --- | --- |
| 120 | 0.0 | 17.307 | 0.99 | 0.00 |
| 160 | 9.1 | 17.295 | 0.99 | 0.00 |
| 199 | 20.1 | 17.326 | 0.99 | 0.00 |
| 239 | 30.8 | 17.340 | 0.98 | 0.00 |
| 279 | 37.3 | 17.356 | 0.98 | 0.00 |
| 319 | 48.0 | 17.360 | 0.98 | 0.00 |
| 358 | 62.4 | 17.390 | 0.98 | 0.00 |
| 398 | 73.0 | 17.414 | 0.98 | 0.00 |
| 438 | 79.7 | 17.384 | 0.98 | 0.00 |
| 478 | 91.6 | 17.433 | 0.97 | 0.00 |
| 518 | 100.3 | 17.459 | 0.97 | 0.00 |
| 557 | 114.6 | 17.486 | 0.97 | 0.00 |
| 597 | 122.7 | 17.500 | 0.97 | 0.00 |
| 637 | 139.3 | 17.512 | 0.97 | 0.00 |
| 677 | 150.0 | 17.511 | 0.96 | 0.00 |
| 716 | 154.8 | 17.526 | 0.96 | 0.00 |
| 756 | 171.1 | 17.590 | 0.96 | 0.00 |
| 796 | 179.7 | 17.547 | 0.96 | 0.00 |
| 836 | 188.5 | 17.578 | 0.96 | 0.00 |
| 876 | 193.1 | 17.601 | 0.95 | 0.00 |
| 915 | 210.7 | 17.619 | 0.95 | 0.00 |
| 955 | 221.4 | 17.656 | 0.95 | 0.00 |
| 995 | 230.8 | 17.691 | 0.95 | 0.00 |
| 1035 | 248.3 | 17.669 | 0.95 | 0.00 |
| 1074 | 256.0 | 17.723 | 0.94 | 0.00 |
| 1114 | 270.3 | 17.712 | 0.94 | 0.00 |
| 1154 | 271.9 | 17.752 | 0.94 | 0.00 |
| 1194 | 291.7 | 17.781 | 0.93 | 0.00 |
| 1234 | 301.6 | 17.752 | 0.93 | 0.00 |
| 1273 | 308.7 | 17.772 | 0.93 | 0.00 |
| 1313 | 334.3 | 17.815 | 0.93 | 0.00 |
| 1353 | 325.1 | 17.787 | 0.93 | 0.00 |
| 1393 | 337.8 | 17.827 | 0.93 | 0.00 |
| 1433 | 355.8 | 17.850 | 0.92 | 0.00 |
| 1472 | 371.9 | 17.868 | 0.92 | 0.00 |
| 1512 | 390.9 | 17.963 | 0.91 | 0.00 |
| 1552 | 373.7 | 17.935 | 0.92 | 0.00 |
| 1592 | 393.3 | 17.909 | 0.92 | 0.00 |
| 1631 | 420.9 | 18.077 | 0.90 | 0.00 |
| 1671 | 428.7 | 17.988 | 0.91 | 0.00 |
| 1711 | 425.9 | 18.027 | 0.91 | 0.00 |
| 1751 | 451.2 | 18.047 | 0.90 | 0.00 |
| 1791 | 461.1 | 18.089 | 0.90 | 0.00 |
| 1830 | 475.1 | 18.114 | 0.89 | 0.00 |
| 1870 | 489.6 | 18.167 | 0.89 | 0.00 |
| 1910 | 508.0 | 18.206 | 0.89 | 0.00 |
| 1950 | 491.4 | 18.194 | 0.90 | 0.00 |
| 1989 | 545.7 | 18.387 | 0.87 | 0.00 |
| 2029 | 558.2 | 18.308 | 0.88 | 0.00 |
| 2069 | 562.5 | 18.323 | 0.87 | 0.00 |
| 2109 | 574.5 | 18.414 | 0.86 | 0.00 |
| 2149 | 568.5 | 18.353 | 0.87 | 0.00 |
| 2188 | 580.0 | 18.355 | 0.86 | 0.00 |
| 2228 | 603.4 | 18.478 | 0.86 | 0.00 |
| 2268 | 610.3 | 18.406 | 0.85 | 0.00 |
| 2308 | 606.2 | 18.407 | 0.86 | 0.00 |
| 2347 | 630.5 | 18.553 | 0.85 | 0.00 |
| 2387 | 671.1 | 18.637 | 0.84 | 0.00 |
| 2427 | 654.5 | 18.507 | 0.83 | 0.00 |
| 2467 | 657.7 | 18.469 | 0.83 | 0.00 |
| 2507 | 699.3 | 18.745 | 0.81 | 0.00 |
| 2546 | 713.6 | 18.770 | 0.80 | 0.00 |
| 2586 | 739.7 | 18.856 | 0.79 | 0.00 |
| 2626 | 725.7 | 18.672 | 0.81 | 0.00 |
| 2666 | 726.2 | 18.796 | 0.81 | 0.01 |
| 2705 | 780.4 | 18.833 | 0.78 | 0.00 |
| 2745 | 806.4 | 19.121 | 0.77 | 0.01 |
| 2785 | 823.6 | 19.090 | 0.75 | 0.01 |
| 2825 | 871.7 | 19.230 | 0.71 | 0.01 |
| 2865 | 909.2 | 19.582 | 0.63 | 0.04 |
| 2904 | 977.5 | 19.717 | 0.58 | 0.03 |
| 2944 | 1039.5 | 20.250 | 0.44 | 0.07 |
| 2984 | 1118.3 | 20.734 | 0.26 | 0.64 |
| 3024 | 1174.7 | 20.811 | 0.10 | 2.59 |
| 3064 | 1196.0 | 21.157 | 0.06 | 4.16 |
| 3103 | 1220.2 | 20.950 | 0.03 | 4.18 |
| 3143 | 1236.3 | 20.654 | 0.03 | 3.89 |
| 3183 | 1254.1 | 20.783 | 0.01 | 4.65 |

Another run, with the order's mean over the atoms, and the least move among the elements:

| T (K) | Enthalpy (meV/atom) | V (Å³/atom) | Mean order | Move |
| --- | --- | --- | --- | --- |
| 120 | 0.0 | 17.299 | 0.99 | 0.00 |
| 160 | 10.1 | 17.324 | 0.99 | 0.00 |
| 199 | 20.4 | 17.336 | 0.99 | 0.00 |
| 239 | 33.9 | 17.336 | 0.98 | 0.00 |
| 279 | 39.4 | 17.373 | 0.98 | 0.00 |
| 319 | 51.0 | 17.358 | 0.98 | 0.00 |
| 358 | 66.1 | 17.390 | 0.98 | 0.00 |
| 398 | 71.3 | 17.398 | 0.98 | 0.00 |
| 438 | 78.7 | 17.424 | 0.98 | 0.00 |
| 478 | 95.5 | 17.423 | 0.97 | 0.00 |
| 518 | 101.1 | 17.462 | 0.97 | 0.00 |
| 557 | 115.1 | 17.453 | 0.97 | 0.00 |
| 597 | 123.5 | 17.483 | 0.97 | 0.00 |
| 637 | 135.9 | 17.502 | 0.97 | 0.00 |
| 677 | 149.8 | 17.524 | 0.96 | 0.00 |
| 716 | 158.7 | 17.546 | 0.96 | 0.00 |
| 756 | 166.2 | 17.539 | 0.96 | 0.00 |
| 796 | 189.4 | 17.537 | 0.96 | 0.00 |
| 836 | 191.2 | 17.594 | 0.96 | 0.00 |
| 876 | 207.7 | 17.610 | 0.95 | 0.00 |
| 915 | 211.0 | 17.612 | 0.95 | 0.00 |
| 955 | 234.6 | 17.624 | 0.95 | 0.00 |
| 995 | 242.5 | 17.676 | 0.95 | 0.00 |
| 1035 | 248.5 | 17.677 | 0.95 | 0.00 |
| 1074 | 260.5 | 17.736 | 0.94 | 0.00 |
| 1114 | 262.8 | 17.716 | 0.95 | 0.00 |
| 1154 | 272.3 | 17.733 | 0.94 | 0.00 |
| 1194 | 276.1 | 17.728 | 0.94 | 0.00 |
| 1234 | 305.0 | 17.823 | 0.93 | 0.00 |
| 1273 | 320.6 | 17.821 | 0.93 | 0.00 |
| 1313 | 327.5 | 17.884 | 0.93 | 0.00 |
| 1353 | 334.3 | 17.854 | 0.93 | 0.00 |
| 1393 | 337.1 | 17.837 | 0.93 | 0.00 |
| 1433 | 371.4 | 17.923 | 0.92 | 0.00 |
| 1472 | 365.5 | 17.867 | 0.92 | 0.00 |
| 1512 | 377.7 | 17.931 | 0.92 | 0.00 |
| 1552 | 386.2 | 18.039 | 0.92 | 0.00 |
| 1592 | 399.1 | 17.922 | 0.91 | 0.00 |
| 1631 | 418.6 | 18.039 | 0.91 | 0.00 |
| 1671 | 429.9 | 18.053 | 0.90 | 0.00 |
| 1711 | 437.5 | 18.042 | 0.90 | 0.00 |
| 1751 | 450.4 | 18.069 | 0.90 | 0.00 |
| 1791 | 472.1 | 18.128 | 0.90 | 0.00 |
| 1830 | 490.5 | 18.143 | 0.89 | 0.00 |
| 1870 | 491.3 | 18.144 | 0.89 | 0.00 |
| 1910 | 494.2 | 18.102 | 0.89 | 0.00 |
| 1950 | 517.3 | 18.166 | 0.88 | 0.00 |
| 1989 | 527.8 | 18.143 | 0.88 | 0.00 |
| 2029 | 537.0 | 18.323 | 0.88 | 0.00 |
| 2069 | 540.3 | 18.259 | 0.88 | 0.00 |
| 2109 | 590.0 | 18.303 | 0.86 | 0.00 |
| 2149 | 600.6 | 18.422 | 0.86 | 0.00 |
| 2188 | 588.7 | 18.329 | 0.86 | 0.00 |
| 2228 | 589.3 | 18.341 | 0.87 | 0.00 |
| 2268 | 625.5 | 18.405 | 0.85 | 0.00 |
| 2308 | 630.9 | 18.435 | 0.86 | 0.00 |
| 2347 | 640.3 | 18.622 | 0.84 | 0.00 |
| 2387 | 665.1 | 18.585 | 0.83 | 0.00 |
| 2427 | 701.5 | 18.742 | 0.81 | 0.01 |
| 2467 | 676.8 | 18.668 | 0.82 | 0.00 |
| 2507 | 712.3 | 18.633 | 0.81 | 0.01 |
| 2546 | 731.8 | 18.774 | 0.80 | 0.00 |
| 2586 | 718.4 | 18.702 | 0.81 | 0.00 |
| 2626 | 759.6 | 18.790 | 0.80 | 0.00 |
| 2666 | 728.9 | 18.765 | 0.81 | 0.00 |
| 2705 | 763.7 | 18.931 | 0.79 | 0.01 |
| 2745 | 800.3 | 18.992 | 0.76 | 0.01 |
| 2785 | 817.0 | 18.990 | 0.76 | 0.01 |
| 2825 | 885.0 | 19.353 | 0.68 | 0.01 |
| 2865 | 976.5 | 19.919 | 0.52 | 0.03 |
| 2904 | 1011.8 | 20.137 | 0.48 | 0.07 |
| 2944 | 1120.3 | 20.618 | 0.38 | 0.11 |
| 2984 | 1108.0 | 20.814 | 0.31 | 0.24 |
| 3024 | 1150.3 | 20.966 | 0.22 | 0.68 |
| 3064 | 1188.0 | 21.023 | 0.08 | 2.22 |
| 3103 | 1203.2 | 21.042 | 0.04 | 3.52 |
| 3143 | 1248.4 | 21.033 | 0.03 | 3.93 |
| 3183 | 1271.8 | 20.866 | 0.03 | 5.09 |
| 3223 | 1255.8 | 20.939 | 0.02 | 6.07 |

Read in the same way, the runs give:

| Run | Order lost (K) | Flows (K) |
| --- | --- | --- |
| 1 | 3024 | 3024 |
| 2 | 3024 | 3024 |
| 3 | 3024 | 3064 |

Over 3 independent heating runs the order was lost at 3024 ± 20 K. That error is the runs' scatter, and leaves out the potential's own. It is the standard error of the mean, or half the step between rows if that is larger.

### The crystal beside its own melt

A second copy of the box was melted, and cooled to 2110 K. That melt and the crystal were each followed there for 8 ps at zero pressure. The enthalpy is from the crystal at rest. Errors are from five blocks, and are doubled, since blocks so short are correlated.

|  | Enthalpy (meV/atom) | V (Å³/atom) |
| --- | --- | --- |
| Crystal | 588.3 ± 15.3 | 18.312 ± 0.104 |
| Melt | 911.9 ± 10.9 | 19.905 ± 0.055 |

So the heat of melting at that temperature is 911.9 − 588.3 = 324 ± 19 meV per atom, and the volume changes by 19.905/18.312 − 1 = 9%. A melt that is thick at that temperature may not have had time to settle, which those errors leave out.

A surface takes away the barrier to melting, so such a melt was stacked on a slab of the crystal 29.1 Å thick, cut across the c axis where that leaves the least dipole. That gave 864 atoms, 46.3 Å long, with two interfaces of 363 Å². Copies settled for 4 ps at each temperature and then ran for 40 ps at zero pressure. Melting takes up heat and freezing gives it out, so the enthalpy shows which side grows. The table has it in meV per atom, from the mean of each run's first three values.

| Time (ps) | 1690 K | 1900 K | 2120 K | 2330 K | 2540 K | 2750 K |
| --- | --- | --- | --- | --- | --- | --- |
| 1 | 1.5 | 5.9 | -12.2 | 1.4 | -10.5 | -22.3 |
| 3 | 1.6 | -6.8 | 5.2 | 0.1 | -17.1 | 2.1 |
| 5 | -3.1 | 0.9 | 6.9 | -1.4 | 27.5 | 20.2 |
| 7 | -4.5 | 3.8 | 20.1 | 13.8 | 36.1 | 45.7 |
| 9 | -5.7 | -11.7 | 0.6 | 6.2 | 38.7 | 35.2 |
| 11 | -4.5 | -4.4 | 5.8 | 10.5 | 44.3 | 36.8 |
| 13 | -2.6 | -5.6 | -1.0 | 31.6 | 36.2 | 58.6 |
| 15 | -9.3 | -9.2 | -2.8 | 19.7 | 55.8 | 67.5 |
| 17 | -11.2 | 1.1 | -15.4 | 10.0 | 47.0 | 77.0 |
| 19 | -7.9 | -3.1 | 8.5 | 16.1 | 54.6 | 87.0 |
| 21 | -10.3 | -3.0 | -11.1 | 15.9 | 54.6 | 78.2 |
| 23 | -18.3 | 13.7 | -8.4 | 13.4 | 50.5 | 83.7 |
| 25 | -4.2 | -0.8 | -8.1 | 1.9 | 51.5 | 96.0 |
| 27 | 9.0 | -1.6 | -10.7 | 13.4 | 66.1 | 67.9 |
| 29 | -12.9 | 8.0 | 4.7 | 15.2 | 74.3 | 79.8 |
| 31 | -8.3 | 6.4 | 7.0 | 21.8 | 66.7 | 74.0 |
| 33 | -12.0 | 8.5 | 15.2 | 9.5 | 70.5 | 86.3 |
| 35 | -14.2 | 8.3 | 19.6 | 30.6 | 56.2 | 106.8 |
| 37 | -16.4 | 0.5 | 8.2 | 19.2 | 61.0 | 85.3 |
| 39 | -14.3 | 6.3 | 24.1 | 18.6 | 68.6 | 77.2 |

The mean of the last three values, over the heat of melting of 324 meV per atom, is the run's rise, which is about the share of the box that melted between those times. It misses what melted sooner, so it can be small in a hot run whose slab has gone. Its error is from the scatter between successive values, taken 1.6 times since they are correlated. The table also gives the share of each element's atoms in the slab that ended within 1.5 Å of where they began, and the share of the melt's atoms within 0.7 Å of the crystal's lattice, carried on beyond its faces, at the start and at the end. A run melts if its rise is over 6% and over twice its error. If instead no element kept 30% of its places, its slab counts as gone, by melting while it settled, provided that a colder run melted. Otherwise it has only left its places, as sliding would do too. It grows if half the melt ends on the lattice, or if the enthalpy fell by 6% and the share on the lattice rose by 10 points, since a cold melt also gives out heat by relaxing.

| T (K) | Rise (%) | Ga kept (%) | Lu kept (%) | W kept (%) | Melt on the lattice (%) | Verdict |
| --- | --- | --- | --- | --- | --- | --- |
| 1690 | -5 ± 2 | 93 | 100 | 95 | 27 to 28 | steady |
| 1900 | 2 ± 2 | 72 | 89 | 91 | 25 to 20 | steady |
| 2120 | 5 ± 3 | 64 | 73 | 84 | 21 to 20 | steady |
| 2330 | 7 ± 3 | 53 | 56 | 84 | 25 to 20 | melts |
| 2540 | 19 ± 4 | 1 | 1 | 51 | 12 to 4 | melts |
| 2750 | 28 ± 4 | 0 | 1 | 3 | 5 to 5 | melts |

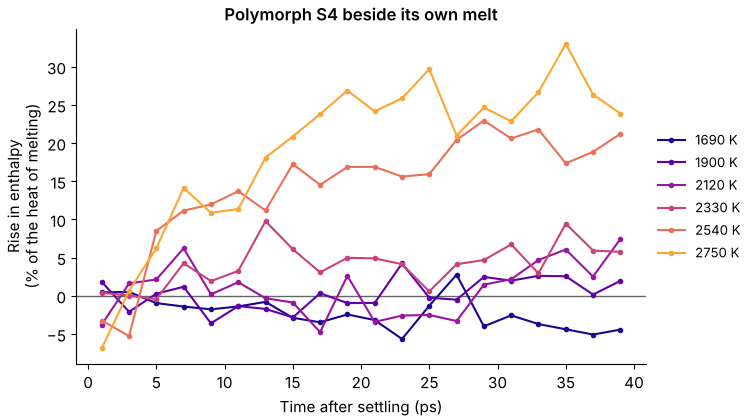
The enthalpy of a box of polymorph S4 and its melt against time, at 6 temperatures, from each run's start and as a share of the heat of melting. A rising line is melting, and a falling one is growth or a relaxing melt. A level line is a slab that neither melts nor grows, or one that has already gone.

Beside its own melt it melted from 2330 K, and at 2120 K did not clearly melt in 40 ps. It was never seen to grow, so the melting point may be well below 2330 K, and below runs in which the slab stood. A complex crystal grows far more slowly than it melts, and a slab this thin can melt a little below the bulk. This is melting to a liquid of the same composition, and a real sample may first split into other compounds, which takes longer than any of these runs.

### Runs at fixed temperatures

Independent runs began from the crystal at rest. Each settled for 10 ps and was measured for 20 ps at zero pressure, and then ran for 20 ps in its mean cell with a weak thermostat, so that the vibrations are undisturbed. The temperatures were chosen from the runs above. The enthalpy is measured from the crystal at rest, and errors are from five blocks.

| T set (K) | T found (K) | Enthalpy (meV/atom) | V (Å³/atom) | a (Å) | b (Å) | c (Å) | α (°) | β (°) | γ (°) |
| --- | --- | --- | --- | --- | --- | --- | --- | --- | --- |
| 300 | 298 | 74.0 ± 0.4 | 17.373 ± 0.005 | 6.596 ± 0.001 | 9.431 ± 0.003 | 14.849 ± 0.003 | 77.50 ± 0.02 | 102.80 ± 0.02 | 110.48 ± 0.02 |
| 750 | 760 | 198.0 ± 0.8 | 17.553 ± 0.004 | 6.614 ± 0.003 | 9.459 ± 0.005 | 14.919 ± 0.008 | 77.50 ± 0.03 | 102.83 ± 0.02 | 110.48 ± 0.03 |
| 1225 | 1224 | 328.4 ± 1.5 | 17.804 ± 0.005 | 6.640 ± 0.003 | 9.496 ± 0.004 | 15.001 ± 0.006 | 77.51 ± 0.09 | 102.77 ± 0.05 | 110.38 ± 0.05 |
| 1700 | 1683 | 461.3 ± 1.5 | 18.054 ± 0.018 | 6.663 ± 0.012 | 9.542 ± 0.012 | 15.088 ± 0.009 | 77.57 ± 0.05 | 102.77 ± 0.14 | 110.42 ± 0.04 |
| 2150 | 2150 | 605.0 ± 8.3 | 18.371 ± 0.023 | 6.725 ± 0.007 | 9.572 ± 0.014 | 15.174 ± 0.017 | 77.57 ± 0.09 | 102.86 ± 0.09 | 110.48 ± 0.10 |

A run that is still changing shows a drift. These are successive tenths of each measured stretch, as the enthalpy in meV per atom and V in Å³ per atom.

| Tenth | 300 K | 750 K | 1225 K | 1700 K | 2150 K |
| --- | --- | --- | --- | --- | --- |
| 1 | 74.2, 17.368 | 195.2, 17.550 | 335.7, 17.842 | 464.7, 18.086 | 613.5, 18.371 |
| 2 | 74.4, 17.366 | 201.3, 17.535 | 333.0, 17.752 | 461.9, 18.081 | 604.8, 18.440 |
| 3 | 73.2, 17.373 | 200.5, 17.541 | 333.8, 17.823 | 457.2, 18.052 | 588.4, 18.306 |
| 4 | 77.3, 17.391 | 200.2, 17.576 | 320.6, 17.812 | 465.2, 18.068 | 586.6, 18.292 |
| 5 | 75.5, 17.372 | 200.3, 17.539 | 323.4, 17.789 | 456.8, 18.061 | 620.4, 18.370 |
| 6 | 71.9, 17.376 | 193.0, 17.559 | 327.5, 17.843 | 470.5, 18.019 | 611.5, 18.411 |
| 7 | 72.6, 17.388 | 196.7, 17.573 | 331.5, 17.823 | 467.9, 18.080 | 635.4, 18.455 |
| 8 | 73.3, 17.380 | 195.6, 17.527 | 323.1, 17.771 | 457.9, 18.108 | 620.2, 18.395 |
| 9 | 72.0, 17.360 | 202.5, 17.563 | 328.2, 17.814 | 468.3, 18.039 | 588.5, 18.321 |
| 10 | 75.5, 17.357 | 195.2, 17.567 | 327.0, 17.773 | 443.0, 17.951 | 580.8, 18.352 |

Straight lines were put through the runs at 300, 750, 1225, 1700 and 2150 K. They take the two coldest runs, and further ones for as long as the framework stands, no element diffuses and the relaxed frame stays within 3 meV per atom of the coldest's (below). A line's slope is Σ (T − T̄) y / Σ (T − T̄)², where T is the temperature found and Σ (T − T̄)² = 2140924 K². With y = ln V, the volume's expansion is 64.735/2140924 = 30 ± 1 × 10⁻⁶/K. The same for a, b and c gives 10 ± 1, 8 ± 1 and 12 ± 1 × 10⁻⁶/K. With y the enthalpy in meV, the heat capacity is 613226/2140924 = 0.2864 meV/K per atom, or 3.32 ± 0.05 k. The errors are from the blocks' errors, or from the points' scatter about the line where that is larger. These are means over that range with classical nuclei, and a classical harmonic crystal has exactly 3 k.

### Whether it survives

The last frame of each run was relaxed at 0 K, cell and all. A crystal that only vibrated returns to its starting energy, one that gathered defects ends above it, and an end below it is a lower structure or distortion that this box can hold. The framework counts as standing if the order's mean over the atoms is over 0.2 and some element's is over 0.3.

| T (K) | Ga order | Lu order | W order | Mean order | Relaxed energy (meV/atom) | Relaxed V (Å³/atom) | Atoms off their sites |
| --- | --- | --- | --- | --- | --- | --- | --- |
| 300 | 0.97 | 0.99 | 0.99 | 0.98 | -3.7 | 17.253 | 0 |
| 750 | 0.94 | 0.97 | 0.97 | 0.96 | -3.7 | 17.253 | 0 |
| 1225 | 0.90 | 0.94 | 0.95 | 0.93 | -3.7 | 17.253 | 0 |
| 1700 | 0.87 | 0.92 | 0.93 | 0.91 | -3.7 | 17.253 | 0 |
| 2150 | 0.81 | 0.89 | 0.89 | 0.86 | -3.7 | 17.253 | 0 |

The framework stood for 50 ps at 300, 750, 1225, 1700 and 2150 K. That from 300 K ended 3.7 meV per atom below the starting structure, with every atom near a starting site, and 750, 1225, 1700 and 2150 K gave a lower state too. No element's own diffusion was resolved while the framework stood.

### Thermal motion

The atoms' paths were followed over the last 40 ps of each run.

The mean squared displacement of Ga, in Å²:

| Time (ps) | 300 K | 750 K | 1225 K | 1700 K | 2150 K |
| --- | --- | --- | --- | --- | --- |
| 0.05 | 0.021 | 0.055 | 0.090 | 0.125 | 0.162 |
| 0.10 | 0.043 | 0.115 | 0.194 | 0.281 | 0.373 |
| 0.15 | 0.045 | 0.127 | 0.225 | 0.333 | 0.451 |
| 0.26 | 0.044 | 0.129 | 0.252 | 0.378 | 0.529 |
| 0.46 | 0.025 | 0.085 | 0.185 | 0.287 | 0.418 |
| 0.77 | 0.036 | 0.108 | 0.219 | 0.308 | 0.417 |
| 1.33 | 0.032 | 0.102 | 0.210 | 0.300 | 0.425 |
| 2.29 | 0.035 | 0.106 | 0.205 | 0.287 | 0.416 |
| 3.98 | 0.034 | 0.110 | 0.201 | 0.285 | 0.417 |
| 6.02 | 0.031 | 0.118 | 0.199 | 0.290 | 0.414 |
| 8.01 | 0.032 | 0.121 | 0.203 | 0.289 | 0.405 |
| 10.00 | 0.033 | 0.129 | 0.198 | 0.304 | 0.425 |
| 11.98 | 0.034 | 0.130 | 0.197 | 0.302 | 0.412 |
| 13.97 | 0.035 | 0.139 | 0.199 | 0.293 | 0.429 |
| 16.01 | 0.033 | 0.148 | 0.203 | 0.298 | 0.407 |

The mean squared displacement of Lu, in Å²:

| Time (ps) | 300 K | 750 K | 1225 K | 1700 K | 2150 K |
| --- | --- | --- | --- | --- | --- |
| 0.05 | 0.010 | 0.026 | 0.042 | 0.057 | 0.073 |
| 0.10 | 0.030 | 0.078 | 0.127 | 0.177 | 0.228 |
| 0.15 | 0.044 | 0.116 | 0.193 | 0.274 | 0.361 |
| 0.26 | 0.041 | 0.111 | 0.195 | 0.296 | 0.418 |
| 0.46 | 0.018 | 0.055 | 0.106 | 0.180 | 0.270 |
| 0.77 | 0.031 | 0.086 | 0.155 | 0.230 | 0.316 |
| 1.33 | 0.025 | 0.074 | 0.135 | 0.212 | 0.305 |
| 2.29 | 0.029 | 0.073 | 0.135 | 0.204 | 0.293 |
| 3.98 | 0.028 | 0.078 | 0.141 | 0.205 | 0.294 |
| 6.02 | 0.027 | 0.080 | 0.140 | 0.205 | 0.291 |
| 8.01 | 0.025 | 0.080 | 0.133 | 0.202 | 0.294 |
| 10.00 | 0.029 | 0.077 | 0.136 | 0.211 | 0.297 |
| 11.98 | 0.028 | 0.080 | 0.135 | 0.210 | 0.292 |
| 13.97 | 0.029 | 0.077 | 0.129 | 0.207 | 0.283 |
| 16.01 | 0.029 | 0.078 | 0.136 | 0.205 | 0.301 |

The mean squared displacement of W, in Å²:

| Time (ps) | 300 K | 750 K | 1225 K | 1700 K | 2150 K |
| --- | --- | --- | --- | --- | --- |
| 0.05 | 0.009 | 0.022 | 0.037 | 0.052 | 0.065 |
| 0.10 | 0.020 | 0.051 | 0.088 | 0.128 | 0.166 |
| 0.15 | 0.018 | 0.049 | 0.089 | 0.138 | 0.193 |
| 0.26 | 0.012 | 0.032 | 0.057 | 0.092 | 0.138 |
| 0.46 | 0.012 | 0.033 | 0.063 | 0.107 | 0.154 |
| 0.77 | 0.013 | 0.032 | 0.057 | 0.091 | 0.130 |
| 1.33 | 0.013 | 0.034 | 0.059 | 0.101 | 0.145 |
| 2.29 | 0.013 | 0.035 | 0.062 | 0.099 | 0.137 |
| 3.98 | 0.014 | 0.035 | 0.063 | 0.094 | 0.139 |
| 6.02 | 0.013 | 0.036 | 0.063 | 0.099 | 0.137 |
| 8.01 | 0.013 | 0.034 | 0.063 | 0.098 | 0.136 |
| 10.00 | 0.012 | 0.037 | 0.064 | 0.099 | 0.141 |
| 11.98 | 0.013 | 0.036 | 0.063 | 0.098 | 0.139 |
| 13.97 | 0.013 | 0.035 | 0.062 | 0.102 | 0.138 |
| 16.01 | 0.014 | 0.036 | 0.061 | 0.093 | 0.135 |

U is the variance of an atom's position along one direction, for the atoms that kept to one site, with their mean position over each picosecond within 1 Å of it, and B = 8π²U is the thermal factor that diffraction would measure. Their errors are from the scatter among copies of one site, and from how far the run was off its temperature, and are doubled, since the copies don't move independently. The counts and the furthest move compare an atom's mean position in the last picosecond with that in the first, so they leave out vibration and fast turning. D is a sixth of the slope of the mean squared displacement, between a tenth and four tenths of the run. It is resolved if it's over three times its error, from resampling the atoms, and ten atoms went beyond 2 Å, or if it's over twice its error and five went beyond 6 Å. The element then diffuses if two went beyond 6 Å, and otherwise D is an upper limit. Short of that, it changes place if any atom went beyond 2 Å, and strays if over a quarter of its atoms didn't keep to one site. Otherwise it vibrates, off its site if half its atoms ended over 0.5 Å from any.

| T (K) | Element | Atoms | Kept one site | Median from a site (Å) | U (Å²) | B (Å²) | Over 2 Å | Over 6 Å | Furthest (Å) | D (cm²/s) | Verdict |
| --- | --- | --- | --- | --- | --- | --- | --- | --- | --- | --- | --- |
| 300 | Ga | 96 | 96 | 0.03 | 0.0058 ± 0.0001 | 0.45 ± 0.01 | 0 | 0 | 0.0 | not resolved | vibrates |
| 300 | Lu | 48 | 48 | 0.03 | 0.0048 ± 0.0001 | 0.38 ± 0.01 | 0 | 0 | 0.0 | not resolved | vibrates |
| 300 | W | 144 | 144 | 0.01 | 0.0022 ± 0.0001 | 0.18 ± 0.01 | 0 | 0 | 0.0 | not resolved | vibrates |
| 750 | Ga | 96 | 96 | 0.04 | 0.0236 ± 0.0007 | 1.86 ± 0.05 | 0 | 0 | 0.5 | not resolved | vibrates |
| 750 | Lu | 48 | 48 | 0.03 | 0.0130 ± 0.0004 | 1.02 ± 0.03 | 0 | 0 | 0.1 | not resolved | vibrates |
| 750 | W | 144 | 144 | 0.02 | 0.0059 ± 0.0002 | 0.46 ± 0.01 | 0 | 0 | 0.1 | not resolved | vibrates |
| 1225 | Ga | 96 | 96 | 0.06 | 0.0338 ± 0.0004 | 2.67 ± 0.03 | 0 | 0 | 0.3 | not resolved | vibrates |
| 1225 | Lu | 48 | 48 | 0.04 | 0.0226 ± 0.0004 | 1.79 ± 0.03 | 0 | 0 | 0.1 | not resolved | vibrates |
| 1225 | W | 144 | 144 | 0.03 | 0.0105 ± 0.0001 | 0.83 ± 0.01 | 0 | 0 | 0.1 | not resolved | vibrates |
| 1700 | Ga | 96 | 96 | 0.07 | 0.0488 ± 0.0012 | 3.85 ± 0.09 | 0 | 0 | 0.4 | not resolved | vibrates |
| 1700 | Lu | 48 | 48 | 0.06 | 0.0345 ± 0.0011 | 2.72 ± 0.08 | 0 | 0 | 0.2 | not resolved | vibrates |
| 1700 | W | 144 | 144 | 0.03 | 0.0164 ± 0.0004 | 1.29 ± 0.03 | 0 | 0 | 0.1 | not resolved | vibrates |
| 2150 | Ga | 96 | 96 | 0.11 | 0.0692 ± 0.0011 | 5.46 ± 0.09 | 0 | 0 | 0.4 | not resolved | vibrates |
| 2150 | Lu | 48 | 48 | 0.09 | 0.0487 ± 0.0009 | 3.85 ± 0.07 | 0 | 0 | 0.2 | not resolved | vibrates |
| 2150 | W | 144 | 144 | 0.05 | 0.0231 ± 0.0002 | 1.83 ± 0.02 | 0 | 0 | 0.2 | not resolved | vibrates |

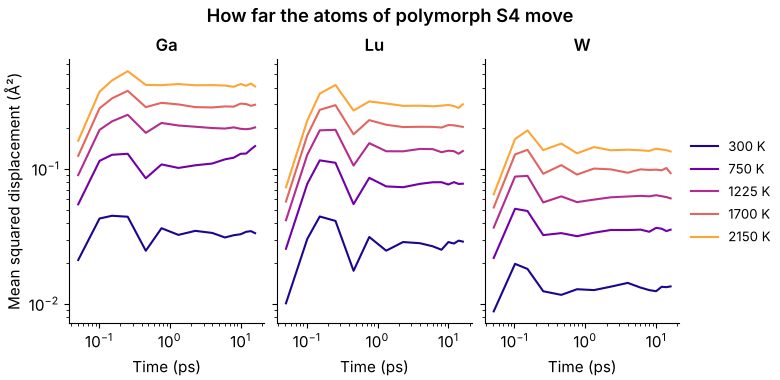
Each element's mean squared displacement against time in polymorph S4, with no defects put in. A level line is bounded motion, such as vibration or a group's turning, and one that keeps rising is hopping, diffusion or the sliding of layers or chains.

### Radial distributions

g(r) is the density of one element's atoms at a distance r from another's, over their mean density. It was gathered in the mean cell in steps of 0.05 Å, and is printed in steps of 0.1 Å from the first that isn't empty.

At 300 K:

| r (Å) | Ga–Ga | Ga–Lu | Ga–W | Lu–Lu | Lu–W | W–W |
| --- | --- | --- | --- | --- | --- | --- |
| 2.35 | 0.45 | 0 | 0 | 0 | 0 | 0 |
| 2.45 | 4.88 | 0 | 0.43 | 0 | 0 | 0 |
| 2.55 | 6.28 | 0 | 2.66 | 0 | 0 | 0.14 |
| 2.65 | 2.03 | 0.01 | 1.07 | 0 | 0 | 4.74 |
| 2.75 | 1.03 | 1.37 | 0.70 | 0 | 0 | 13.16 |
| 2.85 | 0.72 | 8.86 | 1.70 | 0 | 0 | 5.74 |
| 2.95 | 0.26 | 12.18 | 0.91 | 0 | 0.04 | 0.81 |
| 3.05 | 0.22 | 7.71 | 0.09 | 0.01 | 0.55 | 2.64 |
| 3.15 | 0.62 | 4.35 | 0 | 0.96 | 2.08 | 3.62 |
| 3.25 | 1.26 | 4.33 | 0 | 6.96 | 2.06 | 3.60 |
| 3.35 | 1.26 | 3.72 | 0 | 6.20 | 0.62 | 2.17 |
| 3.45 | 0.50 | 1.62 | 0 | 1.09 | 0.32 | 0.27 |
| 3.55 | 0.20 | 0.35 | 0 | 0.02 | 1.14 | 0 |
| 3.65 | 0.25 | 0.02 | 0 | 0 | 1.77 | 0 |
| 3.75 | 0.56 | 0 | 0 | 0 | 0.84 | 0 |
| 3.85 | 1.19 | 0 | 0 | 0 | 0.14 | 0 |
| 3.95 | 1.91 | 0 | 0.04 | 0 | 0.01 | 0 |
| 4.05 | 2.48 | 0 | 0.33 | 0 | 0 | 0 |
| 4.15 | 3.39 | 0 | 0.42 | 0.09 | 0 | 0.05 |
| 4.25 | 3.80 | 0 | 0.61 | 0.95 | 0 | 0.33 |
| 4.35 | 3.24 | 0 | 1.34 | 2.74 | 0 | 1.40 |
| 4.45 | 2.20 | 0 | 0.83 | 3.10 | 0 | 3.39 |
| 4.55 | 0.82 | 0 | 0.24 | 1.72 | 0 | 4.05 |
| 4.65 | 0.12 | 0 | 0.33 | 1.57 | 0.01 | 1.61 |
| 4.75 | 0.01 | 0 | 0.61 | 2.33 | 0.34 | 0.10 |
| 4.85 | 0.08 | 0 | 1.41 | 2.13 | 1.78 | 0 |
| 4.95 | 0.69 | 0 | 1.81 | 0.93 | 2.32 | 0.01 |
| 5.05 | 1.96 | 0.03 | 1.34 | 0.18 | 0.94 | 0.44 |
| 5.15 | 2.47 | 0.39 | 1.12 | 0.01 | 0.25 | 3.18 |
| 5.25 | 1.84 | 1.66 | 1.13 | 0.03 | 0.14 | 4.11 |
| 5.35 | 1.22 | 4.28 | 0.88 | 0.93 | 0.84 | 3.37 |
| 5.45 | 1.85 | 6.14 | 0.39 | 3.90 | 1.74 | 4.75 |
| 5.55 | 2.05 | 4.31 | 0.16 | 4.70 | 1.49 | 2.70 |
| 5.65 | 1.11 | 1.55 | 0.27 | 2.56 | 1.91 | 0.63 |
| 5.75 | 0.71 | 0.95 | 0.34 | 3.35 | 1.89 | 0.09 |
| 5.85 | 1.10 | 1.17 | 0.27 | 3.40 | 0.87 | 0 |
| 5.95 | 1.23 | 0.94 | 0.53 | 1.55 | 0.62 | 0.01 |

At 750 K:

| r (Å) | Ga–Ga | Ga–Lu | Ga–W | Lu–Lu | Lu–W | W–W |
| --- | --- | --- | --- | --- | --- | --- |
| 2.15 | 0.01 | 0 | 0 | 0 | 0 | 0 |
| 2.25 | 0.12 | 0 | 0 | 0 | 0 | 0 |
| 2.35 | 1.45 | 0 | 0.05 | 0 | 0 | 0 |
| 2.45 | 4.02 | 0 | 0.75 | 0 | 0 | 0.04 |
| 2.55 | 4.57 | 0.02 | 1.78 | 0 | 0 | 0.96 |
| 2.65 | 2.71 | 0.49 | 1.47 | 0 | 0 | 5.60 |
| 2.75 | 1.22 | 3.02 | 1.08 | 0 | 0 | 9.42 |
| 2.85 | 0.61 | 7.40 | 1.20 | 0 | 0.02 | 6.39 |
| 2.95 | 0.47 | 9.37 | 0.85 | 0.05 | 0.18 | 2.51 |
| 3.05 | 0.55 | 8.15 | 0.33 | 0.43 | 0.74 | 2.50 |
| 3.15 | 0.77 | 5.86 | 0.07 | 2.14 | 1.45 | 3.45 |
| 3.25 | 1.08 | 4.42 | 0.01 | 4.74 | 1.52 | 3.24 |
| 3.35 | 1.12 | 2.95 | 0 | 4.69 | 1.10 | 2.08 |
| 3.45 | 0.79 | 1.75 | 0 | 2.48 | 0.80 | 0.76 |
| 3.55 | 0.59 | 0.85 | 0 | 0.67 | 0.98 | 0.13 |
| 3.65 | 0.55 | 0.31 | 0 | 0.09 | 1.10 | 0.01 |
| 3.75 | 0.75 | 0.09 | 0 | 0.02 | 0.91 | 0 |
| 3.85 | 1.16 | 0.01 | 0.01 | 0.01 | 0.48 | 0 |
| 3.95 | 1.58 | 0.01 | 0.08 | 0.02 | 0.18 | 0 |
| 4.05 | 2.14 | 0 | 0.31 | 0.13 | 0.05 | 0.02 |
| 4.15 | 2.76 | 0 | 0.48 | 0.57 | 0.01 | 0.11 |
| 4.25 | 3.22 | 0 | 0.73 | 1.21 | 0 | 0.48 |
| 4.35 | 2.99 | 0 | 0.91 | 2.00 | 0 | 1.53 |
| 4.45 | 2.31 | 0 | 0.78 | 2.40 | 0 | 2.91 |
| 4.55 | 1.34 | 0 | 0.48 | 2.35 | 0.01 | 3.26 |
| 4.65 | 0.60 | 0 | 0.44 | 1.93 | 0.11 | 2.01 |
| 4.75 | 0.29 | 0 | 0.75 | 1.71 | 0.55 | 0.58 |
| 4.85 | 0.38 | 0.02 | 1.20 | 1.46 | 1.26 | 0.09 |
| 4.95 | 0.84 | 0.08 | 1.50 | 1.15 | 1.67 | 0.13 |
| 5.05 | 1.34 | 0.30 | 1.41 | 0.65 | 1.22 | 0.88 |
| 5.15 | 1.70 | 0.84 | 1.20 | 0.31 | 0.63 | 2.54 |
| 5.25 | 1.82 | 1.81 | 1.09 | 0.47 | 0.48 | 3.68 |
| 5.35 | 1.83 | 3.39 | 0.82 | 1.54 | 0.83 | 3.75 |
| 5.45 | 1.91 | 4.29 | 0.51 | 2.90 | 1.27 | 3.86 |
| 5.55 | 1.76 | 4.08 | 0.31 | 3.68 | 1.56 | 2.93 |
| 5.65 | 1.41 | 2.86 | 0.26 | 3.53 | 1.68 | 1.24 |
| 5.75 | 1.08 | 1.69 | 0.30 | 2.98 | 1.60 | 0.32 |
| 5.85 | 0.98 | 1.06 | 0.40 | 2.65 | 1.18 | 0.05 |
| 5.95 | 1.02 | 0.72 | 0.51 | 1.80 | 0.84 | 0.04 |

At 1225 K:

| r (Å) | Ga–Ga | Ga–Lu | Ga–W | Lu–Lu | Lu–W | W–W |
| --- | --- | --- | --- | --- | --- | --- |
| 2.15 | 0.05 | 0 | 0 | 0 | 0 | 0 |
| 2.25 | 0.42 | 0 | 0.01 | 0 | 0 | 0 |
| 2.35 | 1.72 | 0 | 0.15 | 0 | 0 | 0.02 |
| 2.45 | 3.40 | 0.03 | 0.68 | 0 | 0 | 0.25 |
| 2.55 | 3.57 | 0.20 | 1.52 | 0 | 0 | 1.78 |
| 2.65 | 2.65 | 1.26 | 1.53 | 0 | 0 | 5.30 |
| 2.75 | 1.57 | 3.45 | 1.18 | 0 | 0.01 | 7.54 |
| 2.85 | 0.89 | 6.48 | 1.02 | 0.02 | 0.08 | 6.17 |
| 2.95 | 0.69 | 8.00 | 0.80 | 0.12 | 0.31 | 3.67 |
| 3.05 | 0.70 | 7.55 | 0.43 | 0.69 | 0.73 | 2.92 |
| 3.15 | 0.85 | 6.13 | 0.21 | 2.26 | 1.04 | 3.15 |
| 3.25 | 1.03 | 4.60 | 0.06 | 3.65 | 1.28 | 2.97 |
| 3.35 | 1.05 | 3.23 | 0.02 | 4.20 | 1.21 | 2.07 |
| 3.45 | 0.95 | 1.92 | 0 | 2.77 | 0.97 | 1.05 |
| 3.55 | 0.75 | 1.13 | 0 | 1.17 | 0.97 | 0.37 |
| 3.65 | 0.77 | 0.56 | 0 | 0.38 | 0.93 | 0.10 |
| 3.75 | 0.83 | 0.25 | 0.01 | 0.08 | 0.83 | 0.01 |
| 3.85 | 1.12 | 0.12 | 0.03 | 0.09 | 0.60 | 0 |
| 3.95 | 1.50 | 0.04 | 0.13 | 0.10 | 0.33 | 0.01 |
| 4.05 | 1.94 | 0.01 | 0.30 | 0.33 | 0.15 | 0.04 |
| 4.15 | 2.33 | 0 | 0.48 | 0.68 | 0.06 | 0.19 |
| 4.25 | 2.67 | 0 | 0.66 | 1.33 | 0.02 | 0.63 |
| 4.35 | 2.66 | 0 | 0.73 | 1.62 | 0.01 | 1.45 |
| 4.45 | 2.31 | 0 | 0.69 | 1.96 | 0.01 | 2.48 |
| 4.55 | 1.58 | 0 | 0.63 | 2.16 | 0.05 | 2.78 |
| 4.65 | 1.03 | 0 | 0.60 | 1.93 | 0.20 | 2.07 |
| 4.75 | 0.73 | 0.02 | 0.77 | 1.73 | 0.53 | 1.01 |
| 4.85 | 0.65 | 0.07 | 1.10 | 1.47 | 1.01 | 0.39 |
| 4.95 | 0.81 | 0.20 | 1.30 | 1.11 | 1.27 | 0.37 |
| 5.05 | 1.14 | 0.44 | 1.33 | 0.81 | 1.23 | 1.05 |
| 5.15 | 1.39 | 1.04 | 1.23 | 0.71 | 0.87 | 2.18 |
| 5.25 | 1.70 | 1.80 | 1.07 | 0.80 | 0.71 | 3.18 |
| 5.35 | 1.78 | 2.76 | 0.86 | 1.53 | 0.83 | 3.61 |
| 5.45 | 1.86 | 3.41 | 0.59 | 2.61 | 1.11 | 3.56 |
| 5.55 | 1.75 | 3.59 | 0.42 | 3.18 | 1.38 | 2.82 |
| 5.65 | 1.55 | 3.00 | 0.33 | 3.31 | 1.53 | 1.73 |
| 5.75 | 1.30 | 2.19 | 0.33 | 3.11 | 1.52 | 0.74 |
| 5.85 | 1.14 | 1.44 | 0.40 | 2.36 | 1.28 | 0.24 |
| 5.95 | 1.04 | 0.90 | 0.50 | 1.80 | 0.95 | 0.09 |

At 1700 K:

| r (Å) | Ga–Ga | Ga–Lu | Ga–W | Lu–Lu | Lu–W | W–W |
| --- | --- | --- | --- | --- | --- | --- |
| 2.05 | 0.01 | 0 | 0 | 0 | 0 | 0 |
| 2.15 | 0.10 | 0 | 0 | 0 | 0 | 0 |
| 2.25 | 0.55 | 0 | 0.03 | 0 | 0 | 0 |
| 2.35 | 1.60 | 0.01 | 0.22 | 0 | 0 | 0.05 |
| 2.45 | 2.85 | 0.06 | 0.73 | 0 | 0 | 0.55 |
| 2.55 | 3.16 | 0.48 | 1.31 | 0 | 0 | 2.36 |
| 2.65 | 2.70 | 1.72 | 1.47 | 0 | 0.01 | 4.87 |
| 2.75 | 1.85 | 3.73 | 1.18 | 0.02 | 0.04 | 6.50 |
| 2.85 | 1.23 | 5.86 | 0.98 | 0.10 | 0.16 | 5.75 |
| 2.95 | 0.91 | 7.19 | 0.75 | 0.43 | 0.36 | 4.27 |
| 3.05 | 0.88 | 6.73 | 0.48 | 1.05 | 0.69 | 3.30 |
| 3.15 | 0.85 | 5.74 | 0.27 | 1.91 | 0.99 | 3.15 |
| 3.25 | 0.96 | 4.58 | 0.12 | 3.28 | 1.09 | 2.78 |
| 3.35 | 0.96 | 3.23 | 0.06 | 3.23 | 1.11 | 2.02 |
| 3.45 | 0.93 | 2.36 | 0.02 | 2.62 | 1.07 | 1.17 |
| 3.55 | 0.94 | 1.50 | 0.01 | 1.64 | 1.01 | 0.58 |
| 3.65 | 0.95 | 0.82 | 0.01 | 0.78 | 0.89 | 0.23 |
| 3.75 | 0.95 | 0.50 | 0.02 | 0.38 | 0.71 | 0.08 |
| 3.85 | 1.08 | 0.30 | 0.07 | 0.20 | 0.56 | 0.02 |
| 3.95 | 1.41 | 0.12 | 0.16 | 0.23 | 0.43 | 0.02 |
| 4.05 | 1.76 | 0.06 | 0.29 | 0.48 | 0.23 | 0.09 |
| 4.15 | 2.03 | 0.02 | 0.47 | 0.75 | 0.12 | 0.29 |
| 4.25 | 2.31 | 0.01 | 0.59 | 1.11 | 0.07 | 0.71 |
| 4.35 | 2.32 | 0 | 0.65 | 1.55 | 0.04 | 1.40 |
| 4.45 | 2.05 | 0.01 | 0.64 | 1.69 | 0.03 | 2.13 |
| 4.55 | 1.76 | 0.01 | 0.64 | 1.85 | 0.11 | 2.39 |
| 4.65 | 1.34 | 0.03 | 0.67 | 1.77 | 0.27 | 1.98 |
| 4.75 | 1.05 | 0.06 | 0.80 | 1.61 | 0.54 | 1.32 |
| 4.85 | 0.88 | 0.15 | 1.02 | 1.33 | 0.86 | 0.73 |
| 4.95 | 0.94 | 0.32 | 1.20 | 1.11 | 1.07 | 0.64 |
| 5.05 | 1.11 | 0.65 | 1.26 | 1.01 | 1.04 | 1.16 |
| 5.15 | 1.35 | 1.08 | 1.23 | 1.08 | 0.99 | 2.01 |
| 5.25 | 1.58 | 1.72 | 1.03 | 1.20 | 0.91 | 2.84 |
| 5.35 | 1.68 | 2.36 | 0.91 | 1.64 | 0.90 | 3.32 |
| 5.45 | 1.75 | 2.90 | 0.66 | 2.30 | 1.10 | 3.30 |
| 5.55 | 1.71 | 2.98 | 0.51 | 2.76 | 1.27 | 2.75 |
| 5.65 | 1.57 | 2.81 | 0.40 | 2.93 | 1.42 | 1.96 |
| 5.75 | 1.38 | 2.28 | 0.37 | 2.67 | 1.40 | 1.09 |
| 5.85 | 1.18 | 1.72 | 0.40 | 2.38 | 1.22 | 0.49 |
| 5.95 | 1.08 | 1.15 | 0.47 | 2.03 | 1.01 | 0.21 |

At 2150 K:

| r (Å) | Ga–Ga | Ga–Lu | Ga–W | Lu–Lu | Lu–W | W–W |
| --- | --- | --- | --- | --- | --- | --- |
| 2.05 | 0.03 | 0 | 0 | 0 | 0 | 0 |
| 2.15 | 0.14 | 0 | 0 | 0 | 0 | 0 |
| 2.25 | 0.63 | 0 | 0.04 | 0 | 0 | 0 |
| 2.35 | 1.56 | 0.02 | 0.22 | 0 | 0 | 0.15 |
| 2.45 | 2.62 | 0.17 | 0.74 | 0 | 0 | 0.82 |
| 2.55 | 2.66 | 0.79 | 1.16 | 0 | 0 | 2.59 |
| 2.65 | 2.51 | 2.06 | 1.34 | 0 | 0.02 | 4.57 |
| 2.75 | 1.91 | 3.97 | 1.19 | 0.04 | 0.09 | 5.95 |
| 2.85 | 1.49 | 5.52 | 1.03 | 0.14 | 0.22 | 5.47 |
| 2.95 | 1.17 | 6.13 | 0.74 | 0.52 | 0.50 | 4.54 |
| 3.05 | 0.95 | 6.09 | 0.52 | 1.06 | 0.72 | 3.59 |
| 3.15 | 0.98 | 5.32 | 0.32 | 1.76 | 0.90 | 3.11 |
| 3.25 | 0.96 | 4.27 | 0.18 | 2.52 | 1.05 | 2.74 |
| 3.35 | 0.92 | 3.29 | 0.09 | 2.72 | 1.04 | 1.94 |
| 3.45 | 0.97 | 2.38 | 0.04 | 2.66 | 1.05 | 1.25 |
| 3.55 | 0.94 | 1.72 | 0.02 | 1.77 | 0.95 | 0.72 |
| 3.65 | 1.03 | 1.27 | 0.02 | 1.20 | 0.87 | 0.39 |
| 3.75 | 1.04 | 0.87 | 0.04 | 0.65 | 0.72 | 0.17 |
| 3.85 | 1.13 | 0.50 | 0.08 | 0.48 | 0.58 | 0.08 |
| 3.95 | 1.42 | 0.33 | 0.16 | 0.51 | 0.39 | 0.07 |
| 4.05 | 1.64 | 0.17 | 0.29 | 0.60 | 0.25 | 0.15 |
| 4.15 | 1.72 | 0.10 | 0.39 | 0.74 | 0.16 | 0.36 |
| 4.25 | 2.04 | 0.06 | 0.52 | 1.00 | 0.10 | 0.77 |
| 4.35 | 2.04 | 0.04 | 0.59 | 1.42 | 0.09 | 1.32 |
| 4.45 | 1.99 | 0.02 | 0.66 | 1.45 | 0.09 | 1.92 |
| 4.55 | 1.77 | 0.03 | 0.64 | 1.43 | 0.14 | 2.11 |
| 4.65 | 1.49 | 0.06 | 0.68 | 1.64 | 0.33 | 1.90 |
| 4.75 | 1.31 | 0.14 | 0.84 | 1.38 | 0.54 | 1.42 |
| 4.85 | 1.15 | 0.20 | 0.99 | 1.31 | 0.79 | 1.01 |
| 4.95 | 1.10 | 0.40 | 1.09 | 1.21 | 0.94 | 0.93 |
| 5.05 | 1.15 | 0.72 | 1.15 | 1.11 | 1.01 | 1.26 |
| 5.15 | 1.32 | 1.04 | 1.19 | 1.20 | 0.97 | 1.91 |
| 5.25 | 1.41 | 1.46 | 1.04 | 1.46 | 0.95 | 2.61 |
| 5.35 | 1.58 | 1.98 | 0.92 | 1.74 | 0.99 | 2.98 |
| 5.45 | 1.59 | 2.32 | 0.75 | 2.12 | 1.14 | 2.97 |
| 5.55 | 1.67 | 2.56 | 0.58 | 2.30 | 1.26 | 2.67 |
| 5.65 | 1.55 | 2.49 | 0.48 | 2.48 | 1.36 | 2.08 |
| 5.75 | 1.43 | 2.22 | 0.43 | 2.51 | 1.30 | 1.39 |
| 5.85 | 1.34 | 1.88 | 0.43 | 2.13 | 1.20 | 0.81 |
| 5.95 | 1.12 | 1.46 | 0.46 | 2.02 | 1.02 | 0.41 |

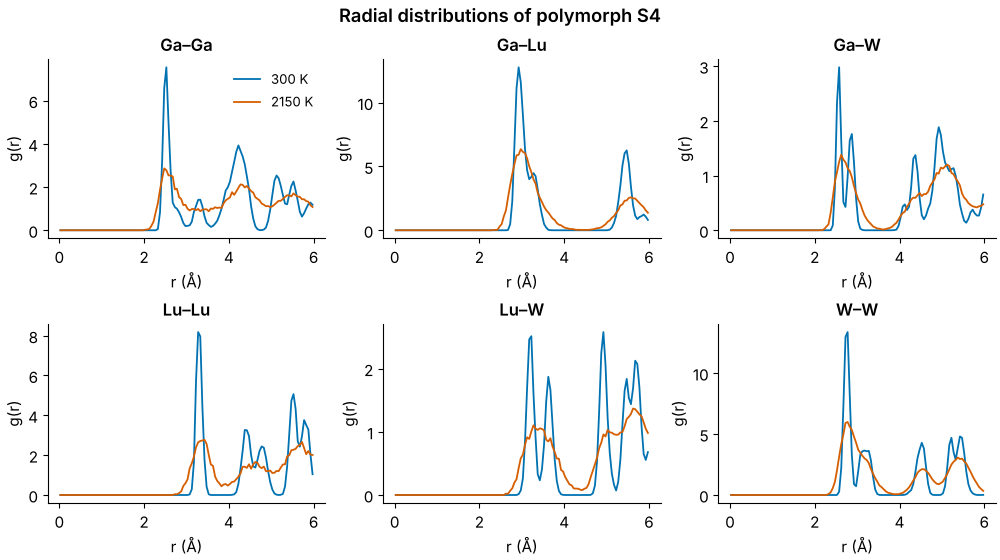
The radial distribution of each pair of elements in polymorph S4, at 300 and 2150 K.

The number of neighbours is the integral of 4πr²ρ g(r) out to the minimum after the first peak, on the finer steps. A peak under 0.8 doesn't count, and a pair is left out unless g(r), smoothed, then falls to under 1 and under 0.6 of the peak within the range gathered.

| T (K) | Pair | Peak (Å) | Height | Minimum (Å) | Of the second round the first | Of the first round the second |
| --- | --- | --- | --- | --- | --- | --- |
| 300 | Ga–Ga | 2.53 | 7.5 | 3.05 | 2.50 | 2.50 |
| 750 | Ga–Ga | 2.53 | 5.0 | 3.00 | 2.38 | 2.38 |
| 1225 | Ga–Ga | 2.48 | 3.9 | 3.00 | 2.34 | 2.34 |
| 1700 | Ga–Ga | 2.58 | 3.2 | 3.10 | 2.52 | 2.52 |
| 2150 | Ga–Ga | 2.48 | 2.9 | 3.35 | 3.05 | 3.05 |
| 300 | Ga–Lu | 2.93 | 12.8 | 3.90 | 5.00 | 10.00 |
| 750 | Ga–Lu | 2.98 | 9.6 | 4.15 | 5.00 | 10.00 |
| 1225 | Ga–Lu | 2.98 | 8.1 | 4.35 | 5.00 | 10.00 |
| 1700 | Ga–Lu | 2.98 | 7.2 | 4.45 | 5.00 | 10.00 |
| 2150 | Ga–Lu | 2.98 | 6.4 | 4.50 | 5.00 | 10.01 |
| 300 | Ga–W | 2.58 | 3.0 | 2.75 | 1.05 | 0.70 |
| 750 | Ga–W | 2.58 | 1.9 | 3.45 | 2.00 | 1.33 |
| 1225 | Ga–W | 2.58 | 1.6 | 3.60 | 2.00 | 1.33 |
| 1700 | Ga–W | 2.62 | 1.5 | 3.60 | 2.00 | 1.33 |
| 2150 | Ga–W | 2.62 | 1.4 | 3.65 | 2.00 | 1.33 |
| 300 | Lu–Lu | 3.28 | 8.2 | 3.70 | 2.00 | 2.00 |
| 750 | Lu–Lu | 3.33 | 5.1 | 3.85 | 2.00 | 2.00 |
| 1225 | Lu–Lu | 3.33 | 4.2 | 3.85 | 2.00 | 2.00 |
| 1700 | Lu–Lu | 3.33 | 3.3 | 3.90 | 2.03 | 2.03 |
| 2150 | Lu–Lu | 3.43 | 2.8 | 3.90 | 2.01 | 2.01 |
| 300 | Lu–W | 3.23 | 2.5 | 3.45 | 2.03 | 0.68 |
| 750 | Lu–W | 3.23 | 1.6 | 4.45 | 4.00 | 1.33 |
| 1225 | Lu–W | 3.28 | 1.4 | 4.40 | 4.00 | 1.33 |
| 1700 | Lu–W | 3.33 | 1.2 | 4.40 | 4.00 | 1.33 |
| 2150 | Lu–W | 3.28 | 1.1 | 4.45 | 4.02 | 1.34 |
| 750 | W–W | 2.78 | 9.6 | 3.85 | 11.33 | 11.33 |
| 1225 | W–W | 2.78 | 7.5 | 3.90 | 11.33 | 11.33 |
| 1700 | W–W | 2.73 | 6.5 | 3.95 | 11.34 | 11.34 |
| 2150 | W–W | 2.78 | 6.0 | 3.95 | 11.34 | 11.34 |

### Vibrational spectra

Each element's spectrum is the power of the Fourier transform of its velocities, in overlapping windows of 4 ps, with the frequencies corrected for the time step. For comparison the 864 harmonic modes of the same box were found at 0 K by finite displacements, up to 8.4 THz, and none is imaginary beyond 0.3i THz. The difference between the two is from expansion and anharmonic motion.

The spectrum of Ga in 1/THz, smoothed by a Gaussian of σ = 0.15 THz, up to 9.6 THz and without the empty rows:

| THz | Harmonic | 300 K | 750 K | 1225 K | 1700 K | 2150 K |
| --- | --- | --- | --- | --- | --- | --- |
| 0.12 | 0.003 | 0.000 | 0.000 | 0.001 | 0.000 | 0.001 |
| 0.38 | 0.000 | 0.000 | 0.000 | 0.002 | 0.002 | 0.002 |
| 0.62 | 0.004 | 0.000 | 0.001 | 0.004 | 0.005 | 0.006 |
| 0.88 | 0.011 | 0.001 | 0.002 | 0.009 | 0.011 | 0.016 |
| 1.12 | 0.009 | 0.004 | 0.009 | 0.020 | 0.028 | 0.038 |
| 1.38 | 0.028 | 0.014 | 0.022 | 0.042 | 0.056 | 0.074 |
| 1.62 | 0.069 | 0.030 | 0.049 | 0.080 | 0.103 | 0.117 |
| 1.88 | 0.079 | 0.081 | 0.104 | 0.130 | 0.147 | 0.144 |
| 2.12 | 0.145 | 0.152 | 0.160 | 0.151 | 0.153 | 0.144 |
| 2.38 | 0.158 | 0.164 | 0.157 | 0.129 | 0.135 | 0.139 |
| 2.62 | 0.101 | 0.127 | 0.114 | 0.111 | 0.129 | 0.142 |
| 2.88 | 0.090 | 0.095 | 0.094 | 0.123 | 0.144 | 0.154 |
| 3.12 | 0.109 | 0.082 | 0.110 | 0.147 | 0.161 | 0.158 |
| 3.38 | 0.126 | 0.093 | 0.150 | 0.157 | 0.162 | 0.149 |
| 3.62 | 0.136 | 0.118 | 0.181 | 0.150 | 0.146 | 0.139 |
| 3.88 | 0.156 | 0.149 | 0.176 | 0.137 | 0.129 | 0.132 |
| 4.12 | 0.160 | 0.178 | 0.152 | 0.128 | 0.119 | 0.130 |
| 4.38 | 0.157 | 0.189 | 0.129 | 0.124 | 0.121 | 0.130 |
| 4.62 | 0.116 | 0.161 | 0.117 | 0.123 | 0.127 | 0.140 |
| 4.88 | 0.105 | 0.126 | 0.108 | 0.123 | 0.148 | 0.177 |
| 5.12 | 0.096 | 0.102 | 0.110 | 0.161 | 0.203 | 0.219 |
| 5.38 | 0.099 | 0.129 | 0.176 | 0.240 | 0.244 | 0.229 |
| 5.62 | 0.222 | 0.244 | 0.265 | 0.258 | 0.224 | 0.210 |
| 5.88 | 0.296 | 0.309 | 0.259 | 0.207 | 0.190 | 0.183 |
| 6.12 | 0.248 | 0.244 | 0.201 | 0.179 | 0.173 | 0.151 |
| 6.38 | 0.151 | 0.198 | 0.195 | 0.170 | 0.142 | 0.122 |
| 6.62 | 0.185 | 0.206 | 0.183 | 0.133 | 0.105 | 0.119 |
| 6.88 | 0.165 | 0.158 | 0.117 | 0.087 | 0.100 | 0.129 |
| 7.12 | 0.137 | 0.066 | 0.054 | 0.076 | 0.124 | 0.121 |
| 7.38 | 0.064 | 0.017 | 0.040 | 0.120 | 0.128 | 0.092 |
| 7.62 | 0.003 | 0.032 | 0.109 | 0.158 | 0.094 | 0.063 |
| 7.88 | 0.008 | 0.145 | 0.184 | 0.120 | 0.058 | 0.042 |
| 8.12 | 0.180 | 0.215 | 0.138 | 0.060 | 0.038 | 0.030 |
| 8.38 | 0.333 | 0.114 | 0.052 | 0.031 | 0.026 | 0.023 |
| 8.62 | 0.048 | 0.023 | 0.019 | 0.019 | 0.019 | 0.018 |
| 8.88 | 0.001 | 0.007 | 0.010 | 0.013 | 0.014 | 0.014 |
| 9.12 | 0.000 | 0.004 | 0.007 | 0.010 | 0.012 | 0.012 |
| 9.38 | 0.000 | 0.002 | 0.005 | 0.008 | 0.010 | 0.010 |
| 9.62 | 0.000 | 0.002 | 0.004 | 0.007 | 0.008 | 0.009 |

The spectrum of Lu in 1/THz, smoothed by a Gaussian of σ = 0.15 THz, up to 9.6 THz and without the empty rows:

| THz | Harmonic | 300 K | 750 K | 1225 K | 1700 K | 2150 K |
| --- | --- | --- | --- | --- | --- | --- |
| 0.12 | 0.008 | 0.000 | 0.000 | 0.000 | 0.000 | 0.001 |
| 0.38 | 0.001 | 0.000 | 0.000 | 0.001 | 0.002 | 0.003 |
| 0.62 | 0.002 | 0.000 | 0.001 | 0.003 | 0.005 | 0.008 |
| 0.88 | 0.005 | 0.001 | 0.004 | 0.008 | 0.015 | 0.024 |
| 1.12 | 0.006 | 0.010 | 0.017 | 0.030 | 0.048 | 0.064 |
| 1.38 | 0.039 | 0.034 | 0.050 | 0.079 | 0.114 | 0.146 |
| 1.62 | 0.093 | 0.083 | 0.128 | 0.171 | 0.230 | 0.280 |
| 1.88 | 0.203 | 0.255 | 0.296 | 0.320 | 0.361 | 0.384 |
| 2.12 | 0.412 | 0.508 | 0.460 | 0.431 | 0.404 | 0.379 |
| 2.38 | 0.493 | 0.522 | 0.453 | 0.395 | 0.350 | 0.326 |
| 2.62 | 0.372 | 0.371 | 0.346 | 0.311 | 0.303 | 0.311 |
| 2.88 | 0.270 | 0.289 | 0.280 | 0.301 | 0.317 | 0.338 |
| 3.12 | 0.270 | 0.245 | 0.270 | 0.349 | 0.346 | 0.345 |
| 3.38 | 0.290 | 0.251 | 0.311 | 0.349 | 0.330 | 0.305 |
| 3.62 | 0.334 | 0.266 | 0.313 | 0.279 | 0.269 | 0.238 |
| 3.88 | 0.294 | 0.258 | 0.255 | 0.211 | 0.193 | 0.166 |
| 4.12 | 0.253 | 0.225 | 0.194 | 0.159 | 0.132 | 0.114 |
| 4.38 | 0.160 | 0.162 | 0.130 | 0.112 | 0.094 | 0.083 |
| 4.62 | 0.096 | 0.105 | 0.083 | 0.075 | 0.069 | 0.064 |
| 4.88 | 0.064 | 0.064 | 0.053 | 0.052 | 0.059 | 0.064 |
| 5.12 | 0.033 | 0.037 | 0.039 | 0.055 | 0.068 | 0.071 |
| 5.38 | 0.029 | 0.037 | 0.057 | 0.077 | 0.072 | 0.066 |
| 5.62 | 0.075 | 0.070 | 0.077 | 0.072 | 0.056 | 0.051 |
| 5.88 | 0.092 | 0.078 | 0.062 | 0.043 | 0.037 | 0.036 |
| 6.12 | 0.041 | 0.046 | 0.033 | 0.026 | 0.026 | 0.025 |
| 6.38 | 0.014 | 0.023 | 0.021 | 0.019 | 0.019 | 0.018 |
| 6.62 | 0.015 | 0.018 | 0.016 | 0.014 | 0.014 | 0.014 |
| 6.88 | 0.012 | 0.011 | 0.009 | 0.009 | 0.010 | 0.012 |
| 7.12 | 0.005 | 0.004 | 0.005 | 0.007 | 0.009 | 0.010 |
| 7.38 | 0.002 | 0.001 | 0.003 | 0.007 | 0.008 | 0.009 |
| 7.62 | 0.000 | 0.001 | 0.004 | 0.007 | 0.007 | 0.007 |
| 7.88 | 0.000 | 0.003 | 0.006 | 0.006 | 0.005 | 0.005 |
| 8.12 | 0.003 | 0.005 | 0.005 | 0.004 | 0.004 | 0.004 |
| 8.38 | 0.006 | 0.003 | 0.003 | 0.003 | 0.003 | 0.004 |
| 8.62 | 0.001 | 0.001 | 0.001 | 0.002 | 0.003 | 0.003 |
| 8.88 | 0.000 | 0.001 | 0.001 | 0.002 | 0.002 | 0.003 |
| 9.12 | 0.000 | 0.000 | 0.001 | 0.001 | 0.002 | 0.002 |
| 9.38 | 0.000 | 0.000 | 0.001 | 0.001 | 0.001 | 0.002 |
| 9.62 | 0.000 | 0.000 | 0.001 | 0.001 | 0.001 | 0.001 |

The spectrum of W in 1/THz, smoothed by a Gaussian of σ = 0.15 THz, up to 9.6 THz and without the empty rows:

| THz | Harmonic | 300 K | 750 K | 1225 K | 1700 K | 2150 K |
| --- | --- | --- | --- | --- | --- | --- |
| 0.12 | 0.009 | 0.000 | 0.000 | 0.000 | 0.000 | 0.000 |
| 0.38 | 0.001 | 0.000 | 0.000 | 0.000 | 0.000 | 0.001 |
| 0.62 | 0.000 | 0.000 | 0.000 | 0.001 | 0.001 | 0.002 |
| 0.88 | 0.000 | 0.001 | 0.002 | 0.003 | 0.006 | 0.010 |
| 1.12 | 0.003 | 0.007 | 0.012 | 0.014 | 0.022 | 0.026 |
| 1.38 | 0.025 | 0.024 | 0.027 | 0.031 | 0.037 | 0.040 |
| 1.62 | 0.036 | 0.032 | 0.033 | 0.037 | 0.042 | 0.050 |
| 1.88 | 0.031 | 0.040 | 0.037 | 0.042 | 0.051 | 0.064 |
| 2.12 | 0.040 | 0.053 | 0.048 | 0.055 | 0.069 | 0.089 |
| 2.38 | 0.052 | 0.061 | 0.065 | 0.073 | 0.096 | 0.123 |
| 2.62 | 0.068 | 0.082 | 0.085 | 0.099 | 0.128 | 0.155 |
| 2.88 | 0.092 | 0.109 | 0.105 | 0.125 | 0.154 | 0.203 |
| 3.12 | 0.123 | 0.122 | 0.124 | 0.154 | 0.211 | 0.270 |
| 3.38 | 0.134 | 0.140 | 0.174 | 0.226 | 0.303 | 0.335 |
| 3.62 | 0.181 | 0.206 | 0.277 | 0.344 | 0.370 | 0.360 |
| 3.88 | 0.317 | 0.306 | 0.386 | 0.407 | 0.373 | 0.347 |
| 4.12 | 0.398 | 0.378 | 0.411 | 0.381 | 0.344 | 0.320 |
| 4.38 | 0.404 | 0.388 | 0.363 | 0.344 | 0.319 | 0.276 |
| 4.62 | 0.368 | 0.354 | 0.324 | 0.298 | 0.263 | 0.227 |
| 4.88 | 0.306 | 0.297 | 0.267 | 0.230 | 0.204 | 0.200 |
| 5.12 | 0.226 | 0.215 | 0.200 | 0.197 | 0.196 | 0.191 |
| 5.38 | 0.165 | 0.178 | 0.196 | 0.215 | 0.202 | 0.178 |
| 5.62 | 0.202 | 0.213 | 0.226 | 0.200 | 0.175 | 0.149 |
| 5.88 | 0.249 | 0.225 | 0.198 | 0.153 | 0.130 | 0.107 |
| 6.12 | 0.185 | 0.180 | 0.142 | 0.122 | 0.086 | 0.066 |
| 6.38 | 0.119 | 0.147 | 0.108 | 0.082 | 0.050 | 0.040 |
| 6.62 | 0.127 | 0.109 | 0.064 | 0.037 | 0.028 | 0.030 |
| 6.88 | 0.062 | 0.044 | 0.023 | 0.016 | 0.021 | 0.027 |
| 7.12 | 0.009 | 0.009 | 0.008 | 0.013 | 0.022 | 0.023 |
| 7.38 | 0.001 | 0.003 | 0.007 | 0.018 | 0.021 | 0.018 |
| 7.62 | 0.000 | 0.005 | 0.015 | 0.021 | 0.016 | 0.013 |
| 7.88 | 0.001 | 0.018 | 0.024 | 0.016 | 0.011 | 0.009 |
| 8.12 | 0.020 | 0.025 | 0.017 | 0.009 | 0.008 | 0.007 |
| 8.38 | 0.036 | 0.013 | 0.007 | 0.006 | 0.006 | 0.006 |
| 8.62 | 0.005 | 0.003 | 0.003 | 0.004 | 0.005 | 0.005 |
| 8.88 | 0.000 | 0.001 | 0.002 | 0.003 | 0.004 | 0.004 |
| 9.12 | 0.000 | 0.001 | 0.002 | 0.002 | 0.003 | 0.004 |
| 9.38 | 0.000 | 0.001 | 0.001 | 0.002 | 0.003 | 0.003 |
| 9.62 | 0.000 | 0.000 | 0.001 | 0.002 | 0.002 | 0.003 |

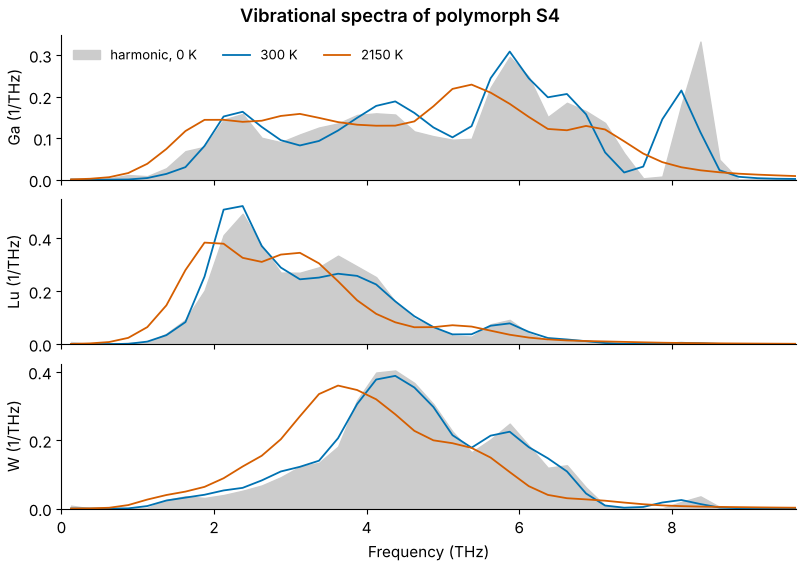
Each element's vibrational spectrum in polymorph S4, from its velocities at 300 and 2150 K, over the harmonic spectrum of the same box at 0 K (grey). Each curve has an area of 1.

Each element's mean frequency is the first moment of its spectrum before smoothing, from 0.2 THz to a quarter above the highest harmonic mode. Broad tails count in it, so it can rise while the peaks fall. The table has it in THz, with the error from the scatter between parts of the run, and its change from the harmonic one.

| Element | Harmonic | 300 K | 750 K | 1225 K | 1700 K | 2150 K |
| --- | --- | --- | --- | --- | --- | --- |
| Ga | 5.21 | 5.20 ± 0.05 (−0.3%) | 5.06 ± 0.06 (−3.0%) | 4.91 ± 0.04 (−5.7%) | 4.73 ± 0.02 (−9.2%) | 4.63 ± 0.02 (−11.2%) |
| Lu | 3.25 | 3.22 ± 0.03 (−1.0%) | 3.19 ± 0.02 (−2.1%) | 3.14 ± 0.01 (−3.5%) | 3.07 ± 0.01 (−5.7%) | 3.00 ± 0.02 (−7.6%) |
| W | 4.63 | 4.60 ± 0.01 (−0.5%) | 4.49 ± 0.01 (−3.0%) | 4.36 ± 0.01 (−5.8%) | 4.20 ± 0.01 (−9.3%) | 4.06 ± 0.01 (−12.2%) |
